# Simulated properties of Ce2Zn3Te4F6, polymorph S5

The nominal charges in Ce2Zn3Te4F6 are Ce +4, Zn +2, Te -2 and F -1. A structure search gave the polymorphs and their orderings their names. “The learned potential” is the interatomic potential of that search. Our DFT code, like VASP, is a plane-wave DFT code. r²SCAN+EpsX is a hybrid whose share of exact exchange is set by the crystal's calculated ε∞. These logs supplement a report on the compound, whose other calculations supply the inputs that aren't derived here.

S5, an ordered state, as relaxed in r²SCAN+rVV10 with no U, in fractional coordinates:
P1; a 7.338, b 13.169, c 14.787, α 66.1, β 89.7, γ 89.8
Ce 0.589 0.454 0.887
Ce 0.089 0.476 0.754
Ce 0.089 0.508 0.495
Ce 0.585 0.509 0.117
Ce 0.585 0.519 0.362
Ce 0.087 0.541 0.229
Ce 0.087 0.480 0.002
Ce 0.590 0.489 0.621
Zn 0.215 0.806 0.990
Zn 0.470 0.186 0.125
Zn 0.478 0.181 0.838
Zn 0.016 0.103 0.025
Zn 0.557 0.898 0.774
Zn 0.283 0.922 0.526
Zn 0.698 0.889 0.366
Zn 0.990 0.100 0.738
Zn 0.048 0.098 0.325
Zn 0.698 0.065 0.551
Zn 0.667 0.891 0.079
Zn 0.208 0.819 0.273
Te 0.274 0.819 0.718
Te 0.560 0.790 0.970
Te 0.783 0.852 0.648
Te 0.058 0.880 0.402
Te 0.643 0.105 0.292
Te 0.157 0.212 0.569
Te 0.129 0.198 0.843
Te 0.643 0.113 0.008
Te 0.556 0.796 0.261
Te 0.550 0.778 0.538
Te 0.039 0.881 0.103
Te 0.027 0.882 0.827
Te 0.631 0.113 0.711
Te 0.122 0.202 0.137
Te 0.918 0.211 0.424
Te 0.406 0.128 0.439
F 0.907 0.468 0.378
F 0.073 0.590 0.838
F 0.398 0.578 0.473
F 0.108 0.640 0.051
F 0.401 0.547 0.967
F 0.770 0.538 0.737
F 0.768 0.544 0.969
F 0.406 0.539 0.740
F 0.279 0.421 0.642
F 0.576 0.343 0.788
F 0.772 0.597 0.203
F 0.900 0.418 0.643
F 0.275 0.396 0.912
F 0.776 0.580 0.474
F 0.270 0.442 0.153
F 0.091 0.609 0.593
F 0.108 0.655 0.325
F 0.399 0.598 0.203
F 0.591 0.389 0.523
F 0.270 0.456 0.377
F 0.571 0.350 0.066
F 0.587 0.400 0.283
F 0.900 0.393 0.912
F 0.904 0.446 0.149
Ce has 8 or 9 Te/F at 2.27–3.64 Å; Zn has 3 or 4 Te/F at 2.09–3.01 Å (uncounted ones from 2.15); Te–Te contacts of 2.75–3.16 Å.
By those neighbours, the Ce polyhedra share edges and faces with one another and form sheets; the Zn polyhedra share corners and edges with one another and form sheets. All the bonds between cations and anions together form a three-dimensional network.

A calculation below may use another cell or other axes, or relax the structure again.

## Magnetism of Ce2Zn3Te4F6, polymorph S5

These runs look for the magnetic ground state. They fix a Hubbard U, try several fillings of the open shells, and go on to compare spin orders where there are any to compare.

Starting structure, polymorph S5, as r²SCAN+rVV10 relaxed it
atoms  volume (Å³ an atom)
60     21.779

Our DFT code, linear response in r²SCAN+U, polymorph S5, in a first state, with U in = Ce 4.0 eV, cell repeated 1×1×1
Crystal: 60 atoms, lattice volume = 1306.716 Å³
Ce (atom 52 and its equivalents): n₀ = 1.1302, χ₀ = -0.0269 eV⁻¹, χ = -0.0246 eV⁻¹, U = 3.607 eV
Ce (atom 53 and its equivalents): n₀ = 1.1290, χ₀ = -0.0276 eV⁻¹, χ = -0.0251 eV⁻¹, U = 3.568 eV
Ce (atom 54 and its equivalents): n₀ = 1.1282, χ₀ = -0.0270 eV⁻¹, χ = -0.0246 eV⁻¹, U = 3.577 eV
Ce (atom 55 and its equivalents): n₀ = 1.1282, χ₀ = -0.0274 eV⁻¹, χ = -0.0249 eV⁻¹, U = 3.595 eV
Ce (atom 56 and its equivalents): n₀ = 1.1301, χ₀ = -0.0279 eV⁻¹, χ = -0.0254 eV⁻¹, U = 3.592 eV
Ce (atom 57 and its equivalents): n₀ = 1.1302, χ₀ = -0.0270 eV⁻¹, χ = -0.0246 eV⁻¹, U = 3.600 eV
Ce (atom 58 and its equivalents): n₀ = 1.1289, χ₀ = -0.0275 eV⁻¹, χ = -0.0251 eV⁻¹, U = 3.604 eV
Ce (atom 59 and its equivalents): n₀ = 1.1295, χ₀ = -0.0273 eV⁻¹, χ = -0.0249 eV⁻¹, U = 3.600 eV

Our DFT code, linear response in r²SCAN+U, polymorph S5, in the lowest state of the search below, with U in = Ce 3.59 eV, cell repeated 1×1×1
Crystal: 60 atoms, lattice volume = 1306.716 Å³
Ce (atom 52 and its equivalents): n₀ = 1.1352, χ₀ = -0.0286 eV⁻¹, χ = -0.0259 eV⁻¹, U = 3.696 eV
Ce (atom 53 and its equivalents): n₀ = 1.1347, χ₀ = -0.0295 eV⁻¹, χ = -0.0266 eV⁻¹, U = 3.667 eV
Ce (atom 54 and its equivalents): n₀ = 1.1334, χ₀ = -0.0287 eV⁻¹, χ = -0.0260 eV⁻¹, U = 3.659 eV
Ce (atom 55 and its equivalents): n₀ = 1.1334, χ₀ = -0.0291 eV⁻¹, χ = -0.0263 eV⁻¹, U = 3.685 eV
Ce (atom 56 and its equivalents): n₀ = 1.1352, χ₀ = -0.0298 eV⁻¹, χ = -0.0268 eV⁻¹, U = 3.684 eV
Ce (atom 57 and its equivalents): n₀ = 1.1352, χ₀ = -0.0287 eV⁻¹, χ = -0.0260 eV⁻¹, U = 3.692 eV
Ce (atom 58 and its equivalents): n₀ = 1.1340, χ₀ = -0.0293 eV⁻¹, χ = -0.0265 eV⁻¹, U = 3.701 eV
Ce (atom 59 and its equivalents): n₀ = 1.1345, χ₀ = -0.0290 eV⁻¹, χ = -0.0262 eV⁻¹, U = 3.688 eV

U by element, polymorph S5. The U used comes from the state before the last search, as the mean over that element's sites, and the last column is how far it moves when recalculated in that search's lowest state
element  U used (eV)  from             change (eV)
Ce       3.59         linear response  0.09

Occupation-matrix control in r²SCAN+U, polymorph S5, Ce with 1 electrons: 10 of 11 starts converged (its two orbital bases give 11 distinct high-spin fillings), and the lowest 10 are listed.

start                above lowest (eV an ion)  gap (eV)  moments (μB)
↑ xyz, ↓ none        0.0000                    1.43      Ce |m| 0.93 to 0.95
↑ yz2, ↓ none        0.0001                    1.43      Ce |m| 0.93 to 0.95
↑ x(x2-3y2), ↓ none  0.0010                    1.43      Ce |m| 0.93 to 0.95
↑ x(y2-z2), ↓ none   0.0019                    1.43      Ce |m| 0.93 to 0.95
↑ xz2, ↓ none        0.0025                    1.43      Ce |m| 0.93 to 0.95
↑ y(3x2-y2), ↓ none  0.0027                    1.43      Ce |m| 0.93 to 0.95
↑ z(x2-y2), ↓ none   0.0102                    1.43      Ce |m| 0.93 to 0.95
↑ x3, ↓ none         0.0113                    1.43      Ce |m| 0.93 to 0.95
↑ y3, ↓ none         0.0126                    1.43      Ce |m| 0.93 to 0.95
↑ y(z2-x2), ↓ none   0.0536                    1.43      Ce |m| 0.94 to 0.95

The routes to the ground state at that U, polymorph S5. Each is named for its start, which the run is free to leave. The fillings tried have the nominal charge's count of electrons, or one within an electron of it. Where none of them beat the state that the search began with, an element's lowest filling is that state's
route                          E (eV)         gap (eV)  moments (μB)
lowest of all                  -224052.21618  1.432     Ce +0.95,+0.94,+0.94,+0.94,+0.94,+0.95,+0.93,+0.94
each element's lowest filling  -224052.21616  1.432     Ce +0.95,+0.94,+0.94,+0.94,+0.94,+0.95,+0.93,+0.94
Our code's search              -224052.21244  1.432     Ce +0.95,-0.94,+0.94,-0.94,+0.94,-0.95,+0.93,-0.94
U-ramping                      not converged            none

Unlike fillings after relaxation of the cell and atoms in r²SCAN+U+D4, polymorph S5. The spin orders are calculated on filling 1
state      atoms  volume (Å³ an atom)  space group  E (eV)         gap (eV)  moments (μB)
filling 1  60     22.067               P1           -224057.58516  1.44      Ce +0.95,+0.94,+0.94,+0.94,+0.94,+0.95,+0.93,+0.94
filling 2  60     22.057               P1           -224057.50761  1.436     Ce +0.95,+0.94,+0.94,+0.94,+0.94,+0.95,+0.93,+0.94

The same in HSE06+D4, polymorph S5
state      E (eV)         gap (eV)  moments (μB)
filling 1  -223694.06027  1.906     Ce +0.95,+0.94,+0.94,+0.94,+0.94,+0.95,+0.93,+0.94
filling 2  -223693.98828  1.901     Ce +0.95,+0.94,+0.94,+0.94,+0.94,+0.95,+0.93,+0.94

The primitive cell to which the supercells and wavevectors below refer, and its spins, polymorph S5
a =   7.3681  -0.0056   0.0011  (Å; length 7.368)
b =   0.0660  13.2442  -0.0293  (Å; length 13.244)
c =   0.0581   6.0029  13.5550  (Å; length 14.825)
element  fractional position   moment (μB)
Ce       0.5886 0.4531 0.8869  +0.95
Ce       0.0890 0.4760 0.7538  +0.94
Ce       0.0898 0.5082 0.4947  +0.94
Ce       0.5828 0.5098 0.1164  +0.94
Ce       0.5855 0.5203 0.3614  +0.94
Ce       0.0856 0.5433 0.2278  +0.95
Ce       0.0871 0.4810 0.0015  +0.94
Ce       0.5903 0.4892 0.6205  +0.94

Collinear spin orders in r²SCAN+U, polymorph S5, with the occupation matrices held (which in tests changed such energies by up to about a third): the lowest 14 of 25, each against parallel spins in its own supercell (rows of the matrix on the primitive cell)
supercell    spins             above parallel (meV a primitive cell)  gap (eV)
100/010/001  udududud          -1.142                                 1.43
100/020/001  ududududuudduudd  -1.126                                 1.43
100/010/001  uudduudd          -1.112                                 1.43
110/020/001  dduudduuuudduudd  -1.054                                 1.43
200/010/001  dduudduuuudduudd  -1.054                                 1.43
100/011/002  ddududduuududuuu  -1.009                                 1.44
100/011/002  duddduduuduuddud  -0.960                                 1.44
100/010/001  uddddudu          -0.828                                 1.43
110/020/001  udddduuuduuuuddd  -0.812                                 1.43
200/010/001  ddduuuuduuuddddu  -0.784                                 1.43
100/011/002  uddduudddduddduu  -0.772                                 1.44
100/010/001  uudddduu          -0.745                                 1.43
100/011/002  dduududuuuddudud  -0.730                                 1.44
100/010/001  uuuddduu          -0.689                                 1.43

The order that is called the lowest from here on, polymorph S5
udududud in 100/010/001

Our DFT code, HSE06, polymorph S5, the lowest order, run in supercell 100/010/001
Crystal: 60 atoms, lattice volume = 1324.047 Å³
Magnetization: 0.0000 μB (332.0000 up, 332.0000 down)
Absolute magnetization: 8.3353 μB (∫|ρ↑−ρ↓|, with the PAW one-centre terms)
E sigma→0 (E₀):  -223680.374167 eV

Our DFT code, HSE06, polymorph S5, a rival (uudduudd in 100/010/001), run in supercell 100/010/001
Crystal: 60 atoms, lattice volume = 1324.047 Å³
Magnetization: 0.0000 μB (332.0000 up, 332.0000 down)
Absolute magnetization: 8.3353 μB (∫|ρ↑−ρ↓|, with the PAW one-centre terms)
E sigma→0 (E₀):  -223680.374140 eV

That rival above the lowest order, polymorph S5. It is the closest among the orders that fit one supercell with the lowest, kept their moments before the hybrid and differ from it in the fitted pairs' alignments. The hybrid's difference is rounded to a hundredth of a meV
functional  meV a primitive cell
r²SCAN+U    0.030
HSE06       0.030
other orders that lie below that rival in r²SCAN+U and weren't run in HSE06: 1, the nearest within 0.016 meV of the lowest

The lowest order after its own relaxation in r²SCAN+U+D4, polymorph S5
state         atoms  volume (Å³ an atom)  space group  E (eV)         gap (eV)  moments (μB)
lowest order  60     22.067               P1           -224057.58631  1.44      Ce +0.95,-0.94,+0.94,-0.94,+0.94,-0.95,+0.93,-0.94



Our DFT code, the lowest of the runs with spin–orbit coupling, polymorph S5. Fully relativistic potentials give this energy a zero of its own.
r²SCAN+U gives a shell that isn't half full too little orbital moment, in an f shell by several times, so its orbital and total moments here are unreliable
Magnetization: |M| = 7.9264 μB,  M = (-4.7554, -5.1124, -3.7519) μB
E sigma→0 (E₀):  -223725.081848 eV
Magnetization: |M| = 7.9264 μB,  M = (-4.7552, -5.1125, -3.7520) μB
E sigma→0 (E₀):  -223725.081849 eV
--- Hubbard shell moments (per corrected site; Tr N in electrons; μ in μ_B) ---
  shell 0 (Ce): Tr N=1.1326  μ_S=(-0.5947, -0.6394, -0.4693)  μ_L=(+0.1249, +0.1309, +0.1113)  μ=(-0.4698, -0.5086, -0.3579)
  shell 1 (Ce): Tr N=1.1314  μ_S=(-0.5946, -0.6393, -0.4692)  μ_L=(+0.1157, +0.1253, +0.1016)  μ=(-0.4789, -0.5140, -0.3676)
  shell 2 (Ce): Tr N=1.1307  μ_S=(-0.5944, -0.6392, -0.4690)  μ_L=(+0.1174, +0.1273, +0.1010)  μ=(-0.4770, -0.5118, -0.3680)
  shell 3 (Ce): Tr N=1.1302  μ_S=(-0.5940, -0.6386, -0.4687)  μ_L=(+0.1155, +0.1238, +0.1024)  μ=(-0.4785, -0.5148, -0.3663)
  shell 4 (Ce): Tr N=1.1320  μ_S=(-0.5945, -0.6391, -0.4691)  μ_L=(+0.1159, +0.1265, +0.1017)  μ=(-0.4786, -0.5126, -0.3674)
  (the other shells' lines are left out)

Our DFT code, high-frequency dielectric tensor by linear response in HSE06, polymorph S5, and the hybrid's share of exact exchange
  5.687   -0.141   -0.060
 -0.141    4.190    0.906
 -0.060    0.905    5.563
3 / trace = 3 / 15.440 = 0.194
Our DFT code warned that the k-mesh looks too coarse for this response.

On the structure relaxed in r2SCAN+EpsX+D4, polymorph S5 (60 atoms, P1, 21.83 Å³ an atom). The gaps are between the points of a coarse k-mesh, and so are upper limits
method and order                E (eV)         gap (eV)  net moment (μB)  moments (μB)
r2SCAN+EpsX+D4, lowest order    -224037.74942  2.486     0.0              Ce +0.95,-0.94,+0.94,-0.94,+0.94,-0.95,+0.94,-0.94
r2SCAN+EpsX+D4, parallel spins  -224037.74817  2.485     8.0              Ce +0.95,+0.94,+0.94,+0.94,+0.94,+0.95,+0.94,+0.94
HSE06+D4, lowest order          -223694.13215  1.953     0.0              Ce +0.95,-0.94,+0.94,-0.93,+0.94,-0.95,+0.93,-0.94

The lowest order's own cell after that relaxation, and its moments over 0.3 μB, polymorph S5
a =   7.3323  -0.0125   0.0073  (Å; length 7.332)
b =   0.0532  13.2033  -0.0293  (Å; length 13.203)
c =   0.0636   5.9842  13.5166  (Å; length 14.782)
element  fractional position   moment (μB)
Ce       0.5889 0.4547 0.8865  +0.95
Ce       0.0893 0.4776 0.7534  -0.94
Ce       0.0900 0.5091 0.4949  +0.94
Ce       0.5829 0.5090 0.1172  -0.94
Ce       0.5855 0.5188 0.3624  +0.94
Ce       0.0856 0.5404 0.2292  -0.95
Ce       0.0872 0.4811 0.0016  +0.94
Ce       0.5906 0.4894 0.6208  -0.94

### Limits

An order is the lowest only among the collinear ones that were tried, and on the one state of the open shells that they started from. Any temperature is for classical spins with fitted couplings. For an open f shell that isn't half filled, those leave out the shell's large anisotropy, and the temperature is no prediction.

## Charges and bonding of Ce2Zn3Te4F6 in polymorph S5

It is one ordered structure, in space group P1.

Bader's analysis divides space at the surfaces across which the electron density has no gradient, so that each nucleus has a basin. The basins were found in the density of all electrons, rebuilt from the projector-augmented waves, with the weights of Yu and Trinkle in critic2. The smooth valence density was then added up in them, since a grid can't resolve the cusps at the nuclei.

The cell has 60 atoms, and these vectors in Å, which fix the axes x, y and z and all fractional coordinates: a₁ = (7.3375, -0.0059, 0.0041); a₂ = (0.0652, 13.1693, -0.0082); a₃ = (0.0632, 5.9904, 13.5191). The density is that of r²SCAN+rVV10 in VASP at 600 eV, on a 3×2×2 mesh of k-points, and is tabulated on a grid of 128×240×250 points. A Hubbard U − J of 5.2 eV on the f shell of Ce is added, as calculated in VASP for this composition, from linear response, and the structure is kept as it was relaxed, without a U and with the relaxation's own spins. The spins are in the lowest collinear order that was found for a cell of 60 atoms, with opposed sublattices.

```
       N       E                     dE             d eps       ncg     rms          rms(c)
DAV:   1    -0.961948359428E+03   -0.96195E+03   -0.58707E-03 13440   0.360E-01    0.970E-02
DAV:   2    -0.961948377161E+03   -0.17733E-04   -0.39536E-04 11955   0.136E-01    0.922E-02
DAV:   3    -0.961948371445E+03    0.57160E-05   -0.34030E-05  9090   0.102E-01    0.858E-02
DAV:   4    -0.961948500679E+03   -0.12923E-03   -0.11710E-03 11310   0.938E-01    0.434E-02
DAV:   5    -0.961948442147E+03    0.58532E-04   -0.36457E-04 11190   0.407E-01
   1 F= -.96194844E+03 E0= -.96194844E+03  d E =-.916430E-15  mag=    -0.0000
```

This is critic2's table, with the atoms in order of atomic number. Volumes are in bohr³, each of 0.14818 Å³. The last column has the valence electrons in each basin, and the columns cp, ncp and mult, which label the sites, aren't used. Nor are Pop and Lap, the sums of the whole density and its Laplacian, which the cusps spoil.

```
* Integrated atomic properties
# Integrable properties 1 to 4
# Id   cp   ncp   Name  Z   mult     Volume            Pop             Lap          electrons
  1    1    1      F    9   --   8.80047146E+01  9.80683463E+00  2.57174337E-01  7.81409958E+00
  2    2    2      F    9   --   1.03936235E+02  9.75425679E+00  3.42518796E+00  7.78538304E+00
  3    3    3      F    9   --   9.09171361E+01  9.88992773E+00 -2.63831011E-01  7.81491718E+00
  4    4    4      F    9   --   1.01737825E+02  9.80782006E+00  1.31745551E+00  7.81461858E+00
  5    5    5      F    9   --   9.56262010E+01  9.81903098E+00 -9.05937298E-02  7.81179199E+00
  6    6    6      F    9   --   9.88246486E+01  9.77610367E+00  2.98907762E-01  7.80884915E+00
  7    7    7      F    9   --   1.01685009E+02  9.78882612E+00 -4.33831404E-02  7.80806467E+00
  8    8    8      F    9   --   9.54015877E+01  9.82954646E+00 -2.04970660E-01  7.81302238E+00
  9    9    9      F    9   --   9.04972827E+01  9.79848936E+00 -2.27595265E-01  7.81590240E+00
  10   10   10     F    9   --   9.80494938E+01  9.79267572E+00  2.12566769E+00  7.81397007E+00
  11   11   11     F    9   --   9.62944173E+01  9.83111045E+00 -4.53587519E-02  7.81881981E+00
  12   12   12     F    9   --   9.85012265E+01  9.80203265E+00 -2.73155509E-01  7.81331076E+00
  13   13   13     F    9   --   9.03665147E+01  9.86896937E+00 -1.56493910E-01  7.81938525E+00
  14   14   14     F    9   --   9.71322987E+01  9.78977568E+00  4.40075672E-02  7.81523859E+00
  15   15   15     F    9   --   9.90743790E+01  9.78659492E+00 -3.47576340E-01  7.81022261E+00
  16   16   16     F    9   --   1.12735692E+02  9.77228291E+00  2.69825422E+00  7.79229119E+00
  17   17   17     F    9   --   9.89393108E+01  9.80898743E+00  4.52084064E+00  7.81654908E+00
  18   18   18     F    9   --   8.93962921E+01  9.82525138E+00  1.62188071E-01  7.81848439E+00
  19   19   19     F    9   --   1.12065042E+02  9.77917979E+00  2.94621211E-01  7.79182496E+00
  20   20   20     F    9   --   9.57562171E+01  9.78019566E+00  2.37588211E-01  7.81052494E+00
  21   21   21     F    9   --   1.02369447E+02  9.81184919E+00  3.04233247E+00  7.81482823E+00
  22   22   22     F    9   --   1.07913197E+02  9.82874755E+00 -4.92517631E-01  7.78854600E+00
  23   23   23     F    9   --   9.67530977E+01  9.85979150E+00  1.79809943E-01  7.81961253E+00
  24   24   24     F    9   --   9.91817083E+01  9.81306928E+00  7.88650998E-03  7.81152775E+00
  25   25   25     Zn   30  --   1.11451680E+02  2.80839807E+01 -1.43547773E-01  1.12953198E+01
  26   26   26     Zn   30  --   1.11574898E+02  2.86267614E+01 -1.67486676E-01  1.12756926E+01
  27   27   27     Zn   30  --   1.11344039E+02  2.83279739E+01  5.11143913E-02  1.12524785E+01
  28   28   28     Zn   30  --   1.15010369E+02  3.14295683E+01 -1.72636956E+00  1.13899374E+01
  29   29   29     Zn   30  --   1.10729265E+02  2.84340838E+01  1.65299994E-01  1.14174339E+01
  30   30   30     Zn   30  --   1.11882320E+02  2.85238017E+01  4.14146951E-01  1.14254482E+01
  31   31   31     Zn   30  --   1.11710255E+02  2.84693734E+01  6.32893497E-01  1.14277144E+01
  32   32   32     Zn   30  --   1.14703669E+02  2.85722016E+01 -8.95982114E-01  1.14427178E+01
  33   33   33     Zn   30  --   1.10977160E+02  2.88378029E+01  1.95614728E-01  1.14130119E+01
  34   34   34     Zn   30  --   1.08487532E+02  2.83331702E+01  1.64316218E+00  1.14279699E+01
  35   35   35     Zn   30  --   1.15203431E+02  2.88910311E+01 -1.71859466E-01  1.13946601E+01
  36   36   36     Zn   30  --   1.11839781E+02  2.81316646E+01 -4.03341381E-01  1.12656240E+01
  37   37   37     Te   52  --   2.49733927E+02  5.06959545E+01 -1.58058940E-01  6.19669072E+00
  38   38   38     Te   52  --   2.76518112E+02  5.09448644E+01  5.70307132E-02  6.59800158E+00
  39   39   39     Te   52  --   2.57504499E+02  5.10394890E+01 -7.11020063E-02  6.22729920E+00
  40   40   40     Te   52  --   2.65771861E+02  5.08832213E+01 -6.51628672E-02  6.57747491E+00
  41   41   41     Te   52  --   2.54732228E+02  5.21964610E+01  2.48547753E+00  6.42847180E+00
  42   42   42     Te   52  --   2.62503915E+02  5.27354085E+01  3.06211746E-02  6.28216660E+00
  43   43   43     Te   52  --   2.66074254E+02  5.09211500E+01  9.38136930E-01  6.60081376E+00
  44   44   44     Te   52  --   2.75393207E+02  5.20801791E+01 -2.33329919E-01  6.63485233E+00
  45   45   45     Te   52  --   2.62517923E+02  5.35302331E+01  1.39045422E-01  6.59942744E+00
  46   46   46     Te   52  --   2.43240419E+02  5.06073732E+01  3.71691912E-01  6.32715295E+00
  47   47   47     Te   52  --   2.75114391E+02  5.13128331E+01  3.78355421E-01  6.64394091E+00
  48   48   48     Te   52  --   2.51868548E+02  5.05870193E+01 -3.85591617E-01  6.30724867E+00
  49   49   49     Te   52  --   2.71630544E+02  5.24966230E+01 -2.06686858E+00  6.61092174E+00
  50   50   50     Te   52  --   2.76994967E+02  5.09291344E+01  1.52569830E+00  6.59867323E+00
  51   51   51     Te   52  --   2.50665917E+02  5.05497585E+01 -7.21450659E-02  6.20840335E+00
  52   52   52     Te   52  --   2.38063074E+02  5.06338641E+01 -6.07465819E-01  6.16713726E+00
  53   53   53     Ce   58  --   1.20097197E+02  5.39865671E+01 -2.02931436E+00  9.60557728E+00
  54   54   54     Ce   58  --   1.15661424E+02  5.37387955E+01 -1.94020113E+00  9.66164489E+00
  55   55   55     Ce   58  --   1.16913128E+02  5.41108439E+01 -1.88490687E+00  9.63652143E+00
  56   56   56     Ce   58  --   1.15875921E+02  5.42971123E+01 -1.92759633E+00  9.64880107E+00
  57   57   57     Ce   58  --   1.15391686E+02  5.41177457E+01 -2.80600060E+00  9.66436849E+00
  58   58   58     Ce   58  --   1.18648190E+02  5.63780791E+01 -4.87760955E+00  9.60906509E+00
  59   59   59     Ce   58  --   1.15688209E+02  5.40590400E+01 -2.70564889E+00  9.65472280E+00
  60   60   60     Ce   58  --   1.15474712E+02  5.37163719E+01 -1.55145774E-01  9.64083026E+00
------------------------------------------------------------------------------------------------
  Sum                            8.81815163E+03  1.83663088E+03 -7.56481267E-11  5.04000002E+02
```

critic2 took 27.7 s, reading the grids included, with 16 threads (AMD EPYC).

The basins hold 504.000 of the cell's 504 valence electrons, and fill 1306.71 of its 1306.72 Å³. An atom's charge is the valence count that the calculation gives it, less the electrons N in its basin. Its radius is that of a sphere of the basin's volume.

The moments are sums of VASP's spin density in soft-edged spheres round the atoms, as large as can be without overlapping (radii Ce 1.03 Å). They miss the spin between the spheres, so they can lie below VASP's projected moments.

| Site | Atoms | Fractional position | Valence | N | Charge (e) | Volume (Å³) | Radius (Å) | Moment in a sphere (μB) |
| --- | --- | --- | --- | --- | --- | --- | --- | --- |
| Ce1 | 1 | 0.589 0.454 0.887 | 12 | 9.606 | +2.394 | 17.80 | 1.62 | +0.94 |
| Ce2 | 1 | 0.089 0.476 0.754 | 12 | 9.662 | +2.338 | 17.14 | 1.60 | -0.94 |
| Ce3 | 1 | 0.089 0.508 0.495 | 12 | 9.636 | +2.364 | 17.32 | 1.61 | +0.94 |
| Ce4 | 1 | 0.585 0.509 0.117 | 12 | 9.649 | +2.351 | 17.17 | 1.60 | -0.94 |
| Ce5 | 1 | 0.585 0.519 0.362 | 12 | 9.664 | +2.336 | 17.10 | 1.60 | +0.94 |
| Ce6 | 1 | 0.087 0.541 0.229 | 12 | 9.609 | +2.391 | 17.58 | 1.61 | -0.94 |
| Ce7 | 1 | 0.087 0.480 0.002 | 12 | 9.655 | +2.345 | 17.14 | 1.60 | +0.94 |
| Ce8 | 1 | 0.590 0.489 0.621 | 12 | 9.641 | +2.359 | 17.11 | 1.60 | -0.94 |
| Zn1 | 1 | 0.215 0.806 0.990 | 12 | 11.295 | +0.705 | 16.52 | 1.58 | 0.00 |
| Zn2 | 1 | 0.470 0.186 0.125 | 12 | 11.276 | +0.724 | 16.53 | 1.58 | 0.00 |
| Zn3 | 1 | 0.478 0.181 0.838 | 12 | 11.252 | +0.748 | 16.50 | 1.58 | 0.00 |
| Zn4 | 1 | 0.016 0.103 0.025 | 12 | 11.390 | +0.610 | 17.04 | 1.60 | 0.00 |
| Zn5 | 1 | 0.557 0.898 0.774 | 12 | 11.417 | +0.583 | 16.41 | 1.58 | 0.00 |
| Zn6 | 1 | 0.283 0.922 0.526 | 12 | 11.425 | +0.575 | 16.58 | 1.58 | 0.00 |
| Zn7 | 1 | 0.698 0.889 0.366 | 12 | 11.428 | +0.572 | 16.55 | 1.58 | 0.00 |
| Zn8 | 1 | 0.990 0.100 0.738 | 12 | 11.443 | +0.557 | 17.00 | 1.60 | 0.00 |
| Zn9 | 1 | 0.048 0.098 0.325 | 12 | 11.413 | +0.587 | 16.45 | 1.58 | 0.00 |
| Zn10 | 1 | 0.698 0.065 0.551 | 12 | 11.428 | +0.572 | 16.08 | 1.57 | 0.00 |
| Zn11 | 1 | 0.667 0.891 0.079 | 12 | 11.395 | +0.605 | 17.07 | 1.60 | 0.00 |
| Zn12 | 1 | 0.208 0.819 0.273 | 12 | 11.266 | +0.734 | 16.57 | 1.58 | 0.00 |
| Te1 | 1 | 0.274 0.819 0.718 | 6 | 6.197 | -0.197 | 37.01 | 2.07 | 0.00 |
| Te2 | 1 | 0.560 0.790 0.970 | 6 | 6.598 | -0.598 | 40.98 | 2.14 | 0.00 |
| Te3 | 1 | 0.783 0.852 0.648 | 6 | 6.227 | -0.227 | 38.16 | 2.09 | 0.00 |
| Te4 | 1 | 0.058 0.880 0.402 | 6 | 6.577 | -0.577 | 39.38 | 2.11 | 0.00 |
| Te5 | 1 | 0.643 0.105 0.292 | 6 | 6.428 | -0.428 | 37.75 | 2.08 | 0.00 |
| Te6 | 1 | 0.157 0.212 0.569 | 6 | 6.282 | -0.282 | 38.90 | 2.10 | 0.00 |
| Te7 | 1 | 0.129 0.198 0.844 | 6 | 6.601 | -0.601 | 39.43 | 2.11 | 0.00 |
| Te8 | 1 | 0.643 0.113 0.008 | 6 | 6.635 | -0.635 | 40.81 | 2.14 | 0.00 |
| Te9 | 1 | 0.556 0.796 0.261 | 6 | 6.599 | -0.599 | 38.90 | 2.10 | 0.00 |
| Te10 | 1 | 0.550 0.778 0.538 | 6 | 6.327 | -0.327 | 36.04 | 2.05 | 0.00 |
| Te11 | 1 | 0.039 0.881 0.103 | 6 | 6.644 | -0.644 | 40.77 | 2.14 | 0.00 |
| Te12 | 1 | 0.027 0.882 0.827 | 6 | 6.307 | -0.307 | 37.32 | 2.07 | 0.00 |
| Te13 | 1 | 0.631 0.113 0.711 | 6 | 6.611 | -0.611 | 40.25 | 2.13 | 0.00 |
| Te14 | 1 | 0.122 0.202 0.137 | 6 | 6.599 | -0.599 | 41.05 | 2.14 | 0.00 |
| Te15 | 1 | 0.918 0.211 0.424 | 6 | 6.208 | -0.208 | 37.14 | 2.07 | 0.00 |
| Te16 | 1 | 0.406 0.128 0.439 | 6 | 6.167 | -0.167 | 35.28 | 2.03 | 0.00 |
| F1 | 1 | 0.907 0.468 0.378 | 7 | 7.814 | -0.814 | 13.04 | 1.46 | 0.00 |
| F2 | 1 | 0.073 0.590 0.838 | 7 | 7.785 | -0.785 | 15.40 | 1.54 | 0.00 |
| F3 | 1 | 0.398 0.578 0.473 | 7 | 7.815 | -0.815 | 13.47 | 1.48 | 0.00 |
| F4 | 1 | 0.108 0.640 0.051 | 7 | 7.815 | -0.815 | 15.08 | 1.53 | 0.00 |
| F5 | 1 | 0.401 0.547 0.967 | 7 | 7.812 | -0.812 | 14.17 | 1.50 | 0.00 |
| F6 | 1 | 0.770 0.538 0.737 | 7 | 7.809 | -0.809 | 14.64 | 1.52 | 0.00 |
| F7 | 1 | 0.768 0.544 0.969 | 7 | 7.808 | -0.808 | 15.07 | 1.53 | 0.00 |
| F8 | 1 | 0.406 0.539 0.740 | 7 | 7.813 | -0.813 | 14.14 | 1.50 | 0.00 |
| F9 | 1 | 0.279 0.421 0.642 | 7 | 7.816 | -0.816 | 13.41 | 1.47 | 0.00 |
| F10 | 1 | 0.576 0.343 0.788 | 7 | 7.814 | -0.814 | 14.53 | 1.51 | 0.00 |
| F11 | 1 | 0.772 0.597 0.203 | 7 | 7.819 | -0.819 | 14.27 | 1.50 | 0.00 |
| F12 | 1 | 0.900 0.418 0.643 | 7 | 7.813 | -0.813 | 14.60 | 1.52 | 0.00 |
| F13 | 1 | 0.276 0.396 0.912 | 7 | 7.819 | -0.819 | 13.39 | 1.47 | 0.00 |
| F14 | 1 | 0.776 0.580 0.474 | 7 | 7.815 | -0.815 | 14.39 | 1.51 | 0.00 |
| F15 | 1 | 0.270 0.442 0.153 | 7 | 7.810 | -0.810 | 14.68 | 1.52 | 0.00 |
| F16 | 1 | 0.091 0.609 0.593 | 7 | 7.792 | -0.792 | 16.71 | 1.59 | 0.00 |
| F17 | 1 | 0.108 0.655 0.325 | 7 | 7.816 | -0.816 | 14.66 | 1.52 | 0.00 |
| F18 | 1 | 0.399 0.598 0.203 | 7 | 7.819 | -0.819 | 13.25 | 1.47 | 0.00 |
| F19 | 1 | 0.591 0.389 0.523 | 7 | 7.792 | -0.792 | 16.61 | 1.58 | 0.00 |
| F20 | 1 | 0.270 0.456 0.377 | 7 | 7.811 | -0.811 | 14.19 | 1.50 | 0.00 |
| F21 | 1 | 0.571 0.350 0.066 | 7 | 7.815 | -0.815 | 15.17 | 1.54 | 0.00 |
| F22 | 1 | 0.587 0.400 0.283 | 7 | 7.788 | -0.788 | 15.99 | 1.56 | 0.00 |
| F23 | 1 | 0.900 0.393 0.912 | 7 | 7.820 | -0.820 | 14.34 | 1.51 | 0.00 |
| F24 | 1 | 0.904 0.446 0.149 | 7 | 7.811 | -0.811 | 14.70 | 1.52 | 0.00 |

For an error bar the charges were found again in r²SCAN+U with lighter settings: 500 eV, a 2×1×1 mesh, a grid of 108×192×216 points and no rVV10.

```
* Integrated atomic properties
# Integrable properties 1 to 4
# Id   cp   ncp   Name  Z   mult     Volume            Pop             Lap          electrons
  1    1    1      F    9   --   8.80803013E+01  9.80841987E+00 -3.69119585E-02  7.81502850E+00
  2    2    2      F    9   --   1.03386467E+02  9.87292662E+00 -3.03845068E-01  7.78511343E+00
  3    3    3      F    9   --   9.09960872E+01  1.01500160E+01 -4.44563779E-01  7.81591449E+00
  4    4    4      F    9   --   1.01263667E+02  9.82312408E+00 -2.07194257E+00  7.81367610E+00
  5    5    5      F    9   --   9.57530057E+01  9.90373092E+00  3.84951443E-01  7.81269367E+00
  6    6    6      F    9   --   9.88121626E+01  9.80255344E+00 -3.38085519E-01  7.81008902E+00
  7    7    7      F    9   --   1.01749754E+02  9.78133274E+00  2.71714142E-01  7.80900298E+00
  8    8    8      F    9   --   9.57911539E+01  9.79795717E+00  8.58021470E-01  7.81498138E+00
  9    9    9      F    9   --   9.04304442E+01  9.79766162E+00 -1.47741715E-01  7.81651059E+00
  10   10   10     F    9   --   9.74953801E+01  9.85845585E+00 -4.49678741E+00  7.81315482E+00
  11   11   11     F    9   --   9.63853675E+01  9.76830576E+00 -1.25600156E-01  7.82062150E+00
  12   12   12     F    9   --   9.88771316E+01  9.83433979E+00 -4.86745091E-01  7.81545031E+00
  13   13   13     F    9   --   9.04744901E+01  9.93212216E+00  3.34477929E-01  7.82030698E+00
  14   14   14     F    9   --   9.73126707E+01  9.78148477E+00 -2.10819673E-02  7.81639388E+00
  15   15   15     F    9   --   9.88896502E+01  9.91726179E+00 -1.23716580E-01  7.81139539E+00
  16   16   16     F    9   --   1.12766511E+02  9.91203322E+00 -5.42374775E+00  7.79385829E+00
  17   17   17     F    9   --   9.84874680E+01  9.79093739E+00 -1.37451616E+00  7.81548629E+00
  18   18   18     F    9   --   8.94944166E+01  9.86602080E+00 -1.91804472E-01  7.81952759E+00
  19   19   19     F    9   --   1.11976092E+02  9.82287834E+00  3.23380354E-01  7.79298966E+00
  20   20   20     F    9   --   9.60528812E+01  9.79552892E+00  7.99032662E-02  7.81213140E+00
  21   21   21     F    9   --   1.01893652E+02  9.76739328E+00 -5.19882173E+00  7.81340780E+00
  22   22   22     F    9   --   1.07542973E+02  9.78222883E+00 -2.52255757E+00  7.78920909E+00
  23   23   23     F    9   --   9.67330103E+01  9.82096427E+00 -1.42180345E-01  7.82063664E+00
  24   24   24     F    9   --   9.91900426E+01  9.76025588E+00 -2.99044536E-01  7.81237872E+00
  25   25   25     Zn   30  --   1.11716130E+02  2.87107961E+01 -3.17785329E-01  1.12969947E+01
  26   26   26     Zn   30  --   1.12105222E+02  2.87649588E+01 -1.22768744E-01  1.12812110E+01
  27   27   27     Zn   30  --   1.11848227E+02  2.85555874E+01 -1.00792956E+00  1.12584853E+01
  28   28   28     Zn   30  --   1.14842842E+02  2.85204121E+01 -5.50068878E-01  1.13906369E+01
  29   29   29     Zn   30  --   1.10756640E+02  2.85312390E+01 -7.39189419E-01  1.14130696E+01
  30   30   30     Zn   30  --   1.11814916E+02  2.80286501E+01 -3.22285601E-01  1.14211973E+01
  31   31   31     Zn   30  --   1.11530641E+02  2.85935585E+01 -4.14071333E-01  1.14251971E+01
  32   32   32     Zn   30  --   1.14500599E+02  2.84969436E+01  1.56015168E+00  1.14413724E+01
  33   33   33     Zn   30  --   1.11189935E+02  3.06398757E+01 -5.75730842E-03  1.14131332E+01
  34   34   34     Zn   30  --   1.08598093E+02  2.81346910E+01 -6.62389553E-01  1.14294995E+01
  35   35   35     Zn   30  --   1.14892019E+02  3.35676575E+01 -1.65238947E-01  1.13929133E+01
  36   36   36     Zn   30  --   1.12175853E+02  2.85780299E+01 -3.72109981E-01  1.12679972E+01
  37   37   37     Te   52  --   2.49750819E+02  5.03146825E+01 -5.74663568E-01  6.20015898E+00
  38   38   38     Te   52  --   2.76363728E+02  5.04145999E+01  9.39750987E-01  6.60032777E+00
  39   39   39     Te   52  --   2.57472335E+02  5.02031806E+01  6.20394045E-01  6.23084780E+00
  40   40   40     Te   52  --   2.65365013E+02  5.33159478E+01  2.77207229E-02  6.57881937E+00
  41   41   41     Te   52  --   2.54907814E+02  5.08452930E+01  6.29577976E-01  6.42754042E+00
  42   42   42     Te   52  --   2.62576860E+02  5.11809254E+01  1.05272852E+00  6.27962575E+00
  43   43   43     Te   52  --   2.65852294E+02  5.66360602E+01  3.83968089E-01  6.59568135E+00
  44   44   44     Te   52  --   2.75203823E+02  5.05631387E+01 -1.97933050E-02  6.63123743E+00
  45   45   45     Te   52  --   2.62210663E+02  5.24591097E+01  1.41618486E+00  6.59591185E+00
  46   46   46     Te   52  --   2.43050162E+02  5.01520364E+01  5.97702180E-01  6.32940794E+00
  47   47   47     Te   52  --   2.74861786E+02  5.09906471E+01 -1.00092364E+00  6.64160300E+00
  48   48   48     Te   52  --   2.51989909E+02  5.08170000E+01 -7.96819319E-01  6.30880534E+00
  49   49   49     Te   52  --   2.71199096E+02  5.10496232E+01 -1.69974003E+00  6.60802243E+00
  50   50   50     Te   52  --   2.76842352E+02  5.09565130E+01  1.60747571E+00  6.59894676E+00
  51   51   51     Te   52  --   2.50388921E+02  5.04924480E+01  2.98143350E-01  6.20905902E+00
  52   52   52     Te   52  --   2.37920725E+02  5.06294666E+01 -7.20298076E-02  6.16814798E+00
  53   53   53     Ce   58  --   1.20608635E+02  5.29189341E+01  4.57172236E+00  9.60327738E+00
  54   54   54     Ce   58  --   1.15881015E+02  5.31261679E+01  3.85025123E-01  9.65959812E+00
  55   55   55     Ce   58  --   1.17284295E+02  5.33711029E+01  4.59049832E+00  9.63577624E+00
  56   56   56     Ce   58  --   1.16113892E+02  5.45307291E+01  5.54522560E+00  9.64562267E+00
  57   57   57     Ce   58  --   1.15650257E+02  5.50302528E+01  1.53686815E+00  9.66217696E+00
  58   58   58     Ce   58  --   1.19049369E+02  5.30426419E+01  2.25487431E+00  9.60650165E+00
  59   59   59     Ce   58  --   1.15850146E+02  5.29215611E+01  1.72380705E+00  9.65139898E+00
  60   60   60     Ce   58  --   1.15826452E+02  5.51627263E+01  5.95905379E-01  9.63959180E+00
  61    --   --    ??   --  --   1.25370474E-01  2.42880013E-04  3.08571394E-03  2.42868503E-04
------------------------------------------------------------------------------------------------
  Sum                            8.81815163E+03  1.83639536E+03 -4.65446015E-11  5.03999996E+02
```

critic2 took 14.2 s, reading the grids included, with 16 threads (AMD EPYC).

Then they were found with those settings in the hybrid HSE06, with no U.

```
       N       E                     dE             d eps       ncg     rms          rms(c)
DAV:   1    -0.362603609656E+03   -0.36260E+03   -0.92753E+00  4095   0.326E+01    0.840E+00
DAV:   2    -0.362870975613E+03   -0.26737E+00   -0.25158E+00  3705   0.611E+00    0.570E+00
DAV:   3    -0.362881762450E+03   -0.10787E-01   -0.25684E-01  4380   0.257E+00    0.430E+00
DAV:   4    -0.362882306668E+03   -0.54422E-03   -0.29646E-02  3960   0.104E+00    0.320E+00
DAV:   5    -0.362881210818E+03    0.10958E-02   -0.38176E-03  2070   0.401E-01    0.238E+00
DAV:   6    -0.362880716513E+03    0.49431E-03   -0.29979E-03  1965   0.205E-01    0.180E+00
DAV:   7    -0.362880769184E+03   -0.52671E-04   -0.23097E-03  2010   0.209E-01    0.136E+00
DAV:   8    -0.362880973738E+03   -0.20455E-03   -0.17094E-03  1860   0.212E-01    0.103E+00
DAV:   9    -0.362881275768E+03   -0.30203E-03   -0.16475E-03  1935   0.192E-01    0.784E-01
DAV:  10    -0.362881594974E+03   -0.31921E-03   -0.12483E-03  1890   0.187E-01    0.597E-01
DAV:  11    -0.362881908584E+03   -0.31361E-03   -0.98956E-04  1770   0.173E-01    0.455E-01
DAV:  12    -0.362882220294E+03   -0.31171E-03   -0.97685E-04  1785   0.150E-01    0.350E-01
DAV:  13    -0.362882534684E+03   -0.31439E-03   -0.75516E-04  1710   0.145E-01    0.271E-01
DAV:  14    -0.362882853349E+03   -0.31866E-03   -0.75182E-04  1725   0.123E-01
   1 F= -.36288285E+03 E0= -.36288285E+03  d E =-.108850E-22  mag=    -0.0000
```

```
* Integrated atomic properties
# Integrable properties 1 to 4
# Id   cp   ncp   Name  Z   mult     Volume            Pop             Lap          electrons
  1    1    1      F    9   --   8.81366321E+01  9.81396025E+00 -5.59765601E-03  7.82026245E+00
  2    2    2      F    9   --   1.03563195E+02  9.87892235E+00 -4.27744323E-01  7.79094860E+00
  3    3    3      F    9   --   9.11617447E+01  1.01565402E+01 -4.16785828E-01  7.82225275E+00
  4    4    4      F    9   --   1.01635468E+02  9.83162940E+00 -1.95771192E+00  7.82201469E+00
  5    5    5      F    9   --   9.59090189E+01  9.91032502E+00  4.43197871E-01  7.81900288E+00
  6    6    6      F    9   --   9.89441934E+01  9.80854400E+00 -2.74620620E-01  7.81581763E+00
  7    7    7      F    9   --   1.01794578E+02  9.78705481E+00  2.26830154E-01  7.81444773E+00
  8    8    8      F    9   --   9.59171197E+01  9.80403978E+00  8.21340847E-01  7.82081188E+00
  9    9    9      F    9   --   9.05786940E+01  9.80413438E+00 -1.93250527E-01  7.82272033E+00
  10   10   10     F    9   --   9.77554162E+01  9.86602347E+00 -4.21156181E+00  7.82062679E+00
  11   11   11     F    9   --   9.65158576E+01  9.77474949E+00 -3.15905135E-02  7.82680513E+00
  12   12   12     F    9   --   9.90188995E+01  9.84060221E+00 -5.35925740E-01  7.82145711E+00
  13   13   13     F    9   --   9.06313970E+01  9.93885581E+00  3.25388868E-01  7.82678821E+00
  14   14   14     F    9   --   9.75161753E+01  9.78778797E+00 -2.82577765E-02  7.82244610E+00
  15   15   15     F    9   --   9.91287491E+01  9.92391989E+00  3.29880798E-02  7.81783529E+00
  16   16   16     F    9   --   1.13049312E+02  9.91853647E+00 -5.27117968E+00  7.80032229E+00
  17   17   17     F    9   --   9.87526396E+01  9.79902018E+00 -1.47856223E+00  7.82340999E+00
  18   18   18     F    9   --   8.96558148E+01  9.87284811E+00 -1.18791279E-01  7.82610763E+00
  19   19   19     F    9   --   1.12225705E+02  9.82900760E+00  1.08851694E-01  7.79896304E+00
  20   20   20     F    9   --   9.62070321E+01  9.80176986E+00  7.67866501E-02  7.81805598E+00
  21   21   21     F    9   --   1.01873475E+02  9.77503137E+00 -5.13251000E+00  7.82089085E+00
  22   22   22     F    9   --   1.07768057E+02  9.78886929E+00 -2.42067793E+00  7.79571698E+00
  23   23   23     F    9   --   9.68152393E+01  9.82709135E+00 -1.54089591E-01  7.82652979E+00
  24   24   24     F    9   --   9.93015495E+01  9.76649828E+00 -2.32371046E-01  7.81828408E+00
  25   25   25     Zn   30  --   1.09707305E+02  2.86733097E+01 -2.72562247E-01  1.12599598E+01
  26   26   26     Zn   30  --   1.10120522E+02  2.87287909E+01 -1.06501103E-02  1.12455202E+01
  27   27   27     Zn   30  --   1.09922815E+02  2.85198032E+01 -1.28355153E+00  1.12231257E+01
  28   28   28     Zn   30  --   1.13162711E+02  2.84865846E+01 -6.86450653E-01  1.13571606E+01
  29   29   29     Zn   30  --   1.08985572E+02  2.84944929E+01 -7.44129360E-01  1.13759761E+01
  30   30   30     Zn   30  --   1.09822672E+02  2.79881854E+01 -3.00164270E-01  1.13811485E+01
  31   31   31     Zn   30  --   1.09830569E+02  2.85580800E+01 -3.58200231E-01  1.13900940E+01
  32   32   32     Zn   30  --   1.12736818E+02  2.84603912E+01  1.42423398E+00  1.14051154E+01
  33   33   33     Zn   30  --   1.09597384E+02  3.06048234E+01 -3.22696409E-01  1.13785390E+01
  34   34   34     Zn   30  --   1.06767836E+02  2.80945056E+01 -6.17993788E-01  1.13896600E+01
  35   35   35     Zn   30  --   1.13201024E+02  3.35335527E+01  4.39417637E-01  1.13593103E+01
  36   36   36     Zn   30  --   1.10232489E+02  2.85421119E+01 -3.05920522E-01  1.12325352E+01
  37   37   37     Te   52  --   2.50683888E+02  5.03323042E+01 -5.43928277E-01  6.21789225E+00
  38   38   38     Te   52  --   2.78256067E+02  5.04470205E+01  2.94354094E-01  6.63292101E+00
  39   39   39     Te   52  --   2.58338619E+02  5.02171402E+01  6.63686519E-01  6.24492013E+00
  40   40   40     Te   52  --   2.67293880E+02  5.33505786E+01  5.65709511E-02  6.61358907E+00
  41   41   41     Te   52  --   2.56284081E+02  5.08749544E+01  6.09141354E-01  6.45713434E+00
  42   42   42     Te   52  --   2.63488055E+02  5.12013448E+01  1.18812643E+00  6.29977072E+00
  43   43   43     Te   52  --   2.67518318E+02  5.66672350E+01  7.36834836E-01  6.62692568E+00
  44   44   44     Te   52  --   2.77105824E+02  5.05957955E+01 -2.54782091E-02  6.66420787E+00
  45   45   45     Te   52  --   2.63846116E+02  5.24896876E+01  1.28247593E+00  6.62657998E+00
  46   46   46     Te   52  --   2.43804411E+02  5.01693483E+01  5.39747324E-01  6.34670505E+00
  47   47   47     Te   52  --   2.76772704E+02  5.10234391E+01 -1.05370086E+00  6.67467370E+00
  48   48   48     Te   52  --   2.53094478E+02  5.08401880E+01 -7.56330775E-01  6.33184768E+00
  49   49   49     Te   52  --   2.73193725E+02  5.10855933E+01 -1.64939544E+00  6.64413730E+00
  50   50   50     Te   52  --   2.78726968E+02  5.09873537E+01  1.59180912E+00  6.63000206E+00
  51   51   51     Te   52  --   2.51251552E+02  5.05099145E+01  4.77709358E-01  6.22664858E+00
  52   52   52     Te   52  --   2.38560662E+02  5.06356102E+01 -1.55271209E-01  6.17445247E+00
  53   53   53     Ce   58  --   1.19995452E+02  5.29023585E+01  4.33226465E+00  9.58682044E+00
  54   54   54     Ce   58  --   1.15294407E+02  5.31103068E+01  4.57719126E-01  9.64374790E+00
  55   55   55     Ce   58  --   1.16674201E+02  5.33547711E+01  4.58666965E+00  9.61945135E+00
  56   56   56     Ce   58  --   1.15518254E+02  5.45152975E+01  5.18564154E+00  9.63017698E+00
  57   57   57     Ce   58  --   1.15086287E+02  5.50152381E+01  1.26227605E+00  9.64714720E+00
  58   58   58     Ce   58  --   1.18395111E+02  5.30254418E+01  2.28106687E+00  9.58935661E+00
  59   59   59     Ce   58  --   1.15275350E+02  5.29058647E+01  1.57579550E+00  9.63576555E+00
  60   60   60     Ce   58  --   1.15250170E+02  5.51467852E+01  9.39794215E-01  9.62364208E+00
  61    --   --    ??   --  --   4.99371768E-01  8.13674824E-04  1.69330579E-02  8.17112021E-04
------------------------------------------------------------------------------------------------
  Sum                            8.81815163E+03  1.83639478E+03 -3.12753608E-11  5.03999996E+02
```

The error bar is the root of the sum of the squares of the two changes in each element's mean. It covers the settings and the choice between these two functionals, and not the choice of how to divide space.

| Element | First run (e) | Lighter settings (e) | HSE06 (e) | ± |
| --- | --- | --- | --- | --- |
| Ce | +2.360 | +2.362 | +2.378 | 0.016 |
| Zn | +0.631 | +0.631 | +0.667 | 0.036 |
| Te | -0.438 | -0.438 | -0.463 | 0.026 |
| F | -0.810 | -0.811 | -0.817 | 0.006 |

Hirshfeld's rule divides space otherwise. It shares the density at each point among the atoms in proportion to their free, neutral densities, and usually gives smaller charges. Here it was applied to the smooth valence density of the first run.

```
* Integrated atomic properties
# Integrable properties 1 to 4
# Id   cp   ncp   Name  Z   mult     Volume            Pop             Lap          electrons
  1    1    1      F    9   --   5.68369507E+01  9.22488226E+00 -2.57188954E+00  7.23095247E+00
  2    2    2      F    9   --   6.59391420E+01  9.22684736E+00 -2.31367819E+00  7.25621822E+00
  3    3    3      F    9   --   5.90370596E+01  9.31285921E+00 -2.52407966E+00  7.23690964E+00
  4    4    4      F    9   --   6.21178222E+01  9.23050615E+00 -2.41986696E+00  7.23616088E+00
  5    5    5      F    9   --   6.03389988E+01  9.24696701E+00 -2.49739557E+00  7.23883674E+00
  6    6    6      F    9   --   6.11290845E+01  9.20195260E+00 -2.50438662E+00  7.23379599E+00
  7    7    7      F    9   --   6.18592915E+01  9.21659500E+00 -2.50047876E+00  7.23489862E+00
  8    8    8      F    9   --   6.03320203E+01  9.25585673E+00 -2.50101671E+00  7.23845068E+00
  9    9    9      F    9   --   5.89481113E+01  9.22203460E+00 -2.51911033E+00  7.23849061E+00
  10   10   10     F    9   --   6.04593924E+01  9.20844193E+00 -2.45475152E+00  7.22842504E+00
  11   11   11     F    9   --   6.09910074E+01  9.25814140E+00 -2.47949255E+00  7.24503007E+00
  12   12   12     F    9   --   6.19908515E+01  9.22840408E+00 -2.48705081E+00  7.23884026E+00
  13   13   13     F    9   --   5.90255690E+01  9.29388266E+00 -2.50359919E+00  7.24340450E+00
  14   14   14     F    9   --   6.16026995E+01  9.21843450E+00 -2.47175562E+00  7.24309806E+00
  15   15   15     F    9   --   6.15578086E+01  9.21693234E+00 -2.48243188E+00  7.23969009E+00
  16   16   16     F    9   --   7.01614981E+01  9.24839194E+00 -2.24989705E+00  7.26705667E+00
  17   17   17     F    9   --   6.10327957E+01  9.22924803E+00 -2.42775166E+00  7.23561837E+00
  18   18   18     F    9   --   5.86601112E+01  9.24984073E+00 -2.50924557E+00  7.24212742E+00
  19   19   19     F    9   --   6.98272576E+01  9.25364989E+00 -2.25864785E+00  7.26491733E+00
  20   20   20     F    9   --   6.04711575E+01  9.20734712E+00 -2.50090186E+00  7.23677879E+00
  21   21   21     F    9   --   6.21721240E+01  9.23255985E+00 -2.41946651E+00  7.23439618E+00
  22   22   22     F    9   --   6.80445676E+01  9.30476153E+00 -2.27448862E+00  7.26302871E+00
  23   23   23     F    9   --   6.14154098E+01  9.28768070E+00 -2.46971037E+00  7.24672349E+00
  24   24   24     F    9   --   6.17036054E+01  9.24041778E+00 -2.49155568E+00  7.23800248E+00
  25   25   25     Zn   30  --   1.42193571E+02  2.85464709E+01  2.55889493E-01  1.17236917E+01
  26   26   26     Zn   30  --   1.44376345E+02  2.91034166E+01  2.83634364E-01  1.17182566E+01
  27   27   27     Zn   30  --   1.44887547E+02  2.88157345E+01  3.25503165E-01  1.17073785E+01
  28   28   28     Zn   30  --   1.45396054E+02  3.18576091E+01 -2.30957633E-01  1.17780588E+01
  29   29   29     Zn   30  --   1.38407742E+02  2.88689022E+01 -2.15205621E-01  1.18122831E+01
  30   30   30     Zn   30  --   1.37642300E+02  2.89375427E+01 -2.28621936E-01  1.17988647E+01
  31   31   31     Zn   30  --   1.37691804E+02  2.88828000E+01 -2.89681664E-01  1.17971544E+01
  32   32   32     Zn   30  --   1.41911147E+02  2.89834733E+01 -2.71968803E-01  1.18117835E+01
  33   33   33     Zn   30  --   1.38994415E+02  2.92546188E+01 -1.91826090E-01  1.17917904E+01
  34   34   34     Zn   30  --   1.32926222E+02  2.87485635E+01 -2.24635945E-01  1.18032391E+01
  35   35   35     Zn   30  --   1.45106284E+02  2.93165540E+01 -2.22044609E-01  1.17797719E+01
  36   36   36     Zn   30  --   1.44762743E+02  2.86188171E+01  3.11605055E-01  1.17194185E+01
  37   37   37     Te   52  --   2.30843277E+02  5.04991921E+01  2.42143918E-01  6.02468802E+00
  38   38   38     Te   52  --   2.36238820E+02  5.04489499E+01  7.73910440E-02  6.14654038E+00
  39   39   39     Te   52  --   2.35599155E+02  5.08344032E+01  8.48359514E-02  6.04148509E+00
  40   40   40     Te   52  --   2.31885521E+02  5.04247558E+01  2.39869784E-01  6.16091598E+00
  41   41   41     Te   52  --   2.28826551E+02  5.18430190E+01  9.56134136E-02  6.10342470E+00
  42   42   42     Te   52  --   2.37796943E+02  5.24442911E+01 -8.26013181E-02  6.01072399E+00
  43   43   43     Te   52  --   2.28734724E+02  5.04248658E+01  1.40332079E-01  6.15285619E+00
  44   44   44     Te   52  --   2.35469468E+02  5.15785383E+01  1.59997736E-01  6.17575540E+00
  45   45   45     Te   52  --   2.25809950E+02  5.30351123E+01  1.50717581E-01  6.15411822E+00
  46   46   46     Te   52  --   2.19585512E+02  5.02510347E+01  3.92057402E-02  6.00252845E+00
  47   47   47     Te   52  --   2.34498512E+02  5.08063910E+01  1.51144193E-01  6.18007082E+00
  48   48   48     Te   52  --   2.32248130E+02  5.03189123E+01  1.09492051E-01  6.06289156E+00
  49   49   49     Te   52  --   2.35162529E+02  5.20292913E+01  1.85566696E-01  6.18347809E+00
  50   50   50     Te   52  --   2.36295904E+02  5.04264006E+01  9.59759548E-02  6.14253465E+00
  51   51   51     Te   52  --   2.27711321E+02  5.03161438E+01  1.79481657E-01  6.00023778E+00
  52   52   52     Te   52  --   2.24902496E+02  5.04671354E+01  2.04473830E-01  6.02376103E+00
  53   53   53     Ce   58  --   2.52752992E+02  5.57593522E+01  7.26007634E+00  1.13753339E+01
  54   54   54     Ce   58  --   2.39180606E+02  5.55329471E+01  7.11418270E+00  1.14442834E+01
  55   55   55     Ce   58  --   2.40140591E+02  5.59060315E+01  7.18828884E+00  1.14238171E+01
  56   56   56     Ce   58  --   2.42366020E+02  5.60917809E+01  7.17546320E+00  1.14342254E+01
  57   57   57     Ce   58  --   2.36892588E+02  5.59128287E+01  7.11057167E+00  1.14471192E+01
  58   58   58     Ce   58  --   2.46023371E+02  5.81627384E+01  7.25081571E+00  1.13894346E+01
  59   59   59     Ce   58  --   2.40433482E+02  5.58527171E+01  7.15322822E+00  1.14379336E+01
  60   60   60     Ce   58  --   2.38802656E+02  5.55129136E+01  7.20469232E+00  1.14283015E+01
------------------------------------------------------------------------------------------------
  Sum                            8.81815163E+03  1.83663088E+03  2.22772911E-11  5.04000002E+02
```

critic2 took 34.1 s, reading the grids included, with 16 threads (AMD EPYC).

| Element | Valence | Mean N | Hirshfeld charge (e) | Bader charge (e) |
| --- | --- | --- | --- | --- |
| Ce | 12 | 11.423 | +0.577 | +2.360 |
| Zn | 12 | 11.770 | +0.230 | +0.631 |
| Te | 6 | 6.098 | -0.098 | -0.438 |
| F | 7 | 7.242 | -0.242 | -0.810 |

The nominal charges are oxidation states that were assumed with the composition, and not calculated, so they need not be this structure's. Against them the mean Bader charges are Ce +2.36 for +4 (59%), Zn +0.63 for +2 (32%), Te -0.44 for -2 (22%) and F -0.81 for -1 (81%).

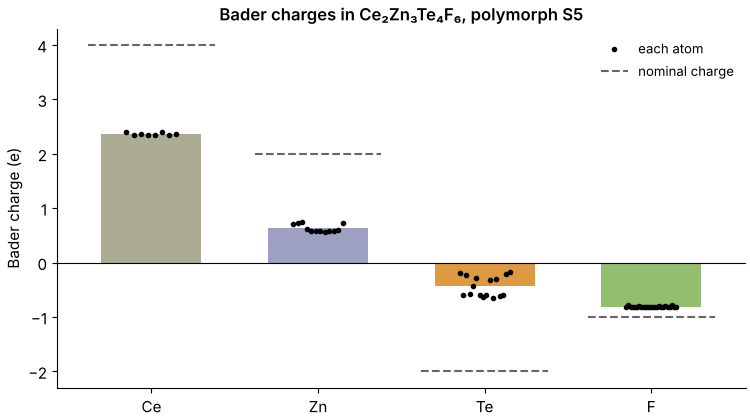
The Bader charge of each atom (dots) and each element's mean (bars), with the assumed nominal charges (dashed).

Neighbours are pairs with no third atom in the sphere that they span, and within 1.2 times either atom's nearest distance, with each distance scaled by the two covalent radii. A contact with under a fifth of the density of the densest one between the same elements is left out, as is one whose line dips twice. Along each pair's straight line the density of all electrons was interpolated, and its least value found. That lies close to the bond critical point of an unbent bond. It is low where closed shells touch, and higher where electrons are shared. Its place divides the distance into two radii.

| Pair | Distance (Å) | In the cell | Least density (e/Å³) | First radius (Å) | Second radius (Å) |
| --- | --- | --- | --- | --- | --- |
| Te1–Te12 | 2.751 | 1 | 0.465 | 1.38 | 1.38 |
| Te10–Te3 | 2.785 | 1 | 0.441 | 1.42 | 1.36 |
| Te15–Te6 | 2.785 | 1 | 0.445 | 1.39 | 1.39 |
| Te16–Te5 | 2.881 | 1 | 0.376 | 1.41 | 1.47 |
| Te16–Te6 | 3.156 | 1 | 0.236 | 1.55 | 1.61 |
| Zn1–Te2 | 2.567 | 1 | 0.432 | 1.13 | 1.44 |
| Zn7–Te9 | 2.567 | 1 | 0.425 | 1.13 | 1.44 |
| Zn2–Te14 | 2.573 | 1 | 0.426 | 1.13 | 1.44 |
| Zn3–Te7 | 2.577 | 1 | 0.422 | 1.13 | 1.44 |
| Zn12–Te9 | 2.583 | 1 | 0.416 | 1.14 | 1.45 |
| Zn2–Te5 | 2.590 | 1 | 0.406 | 1.14 | 1.45 |
| Zn11–Te9 | 2.592 | 1 | 0.407 | 1.14 | 1.45 |
| Zn4–Te7 | 2.594 | 1 | 0.407 | 1.14 | 1.45 |
| Zn12–Te4 | 2.596 | 1 | 0.404 | 1.14 | 1.45 |
| Zn11–Te2 | 2.597 | 1 | 0.405 | 1.14 | 1.45 |
| Zn7–Te10 | 2.598 | 1 | 0.405 | 1.14 | 1.45 |
| Zn1–Te11 | 2.601 | 1 | 0.399 | 1.14 | 1.46 |
| Zn8–Te7 | 2.601 | 1 | 0.399 | 1.14 | 1.46 |
| Zn1–Te12 | 2.610 | 1 | 0.393 | 1.15 | 1.46 |
| Zn5–Te1 | 2.610 | 1 | 0.404 | 1.12 | 1.49 |
| Zn9–Te14 | 2.611 | 1 | 0.395 | 1.15 | 1.46 |
| Zn2–Te8 | 2.612 | 1 | 0.392 | 1.15 | 1.46 |
| Zn3–Te8 | 2.612 | 1 | 0.391 | 1.15 | 1.46 |
| Zn4–Te14 | 2.614 | 1 | 0.392 | 1.15 | 1.46 |
| Zn6–Te1 | 2.617 | 1 | 0.387 | 1.15 | 1.47 |
| Zn12–Te11 | 2.619 | 1 | 0.385 | 1.13 | 1.49 |
| Zn3–Te13 | 2.623 | 1 | 0.373 | 1.15 | 1.47 |
| Zn9–Te4 | 2.628 | 1 | 0.386 | 1.16 | 1.47 |
| Zn10–Te16 | 2.628 | 1 | 0.389 | 1.13 | 1.50 |
| Zn10–Te15 | 2.629 | 1 | 0.390 | 1.13 | 1.50 |
| Zn7–Te5 | 2.630 | 1 | 0.380 | 1.13 | 1.50 |
| Zn8–Te6 | 2.634 | 1 | 0.381 | 1.13 | 1.50 |
| Zn9–Te15 | 2.640 | 1 | 0.383 | 1.16 | 1.48 |
| Zn6–Te16 | 2.644 | 1 | 0.384 | 1.14 | 1.51 |
| Zn8–Te12 | 2.646 | 1 | 0.370 | 1.14 | 1.51 |
| Zn5–Te13 | 2.651 | 1 | 0.371 | 1.14 | 1.51 |
| Zn8–Te13 | 2.662 | 1 | 0.362 | 1.14 | 1.52 |
| Zn10–Te3 | 2.663 | 1 | 0.372 | 1.15 | 1.52 |
| Zn5–Te2 | 2.670 | 1 | 0.354 | 1.15 | 1.52 |
| Zn11–Te8 | 2.675 | 1 | 0.347 | 1.15 | 1.52 |
| Zn4–Te11 | 2.677 | 1 | 0.346 | 1.15 | 1.53 |
| Zn6–Te10 | 2.678 | 1 | 0.351 | 1.15 | 1.53 |
| Zn6–Te4 | 2.685 | 1 | 0.334 | 1.15 | 1.53 |
| Zn7–Te4 | 2.690 | 1 | 0.335 | 1.16 | 1.53 |
| Zn10–Te13 | 2.734 | 1 | 0.298 | 1.18 | 1.56 |
| Zn5–Te3 | 2.737 | 1 | 0.320 | 1.18 | 1.56 |
| Zn4–Te8 | 2.744 | 1 | 0.306 | 1.18 | 1.56 |
| Zn11–Te11 | 2.750 | 1 | 0.302 | 1.18 | 1.57 |
| Zn9–Te5 | 3.009 | 1 | 0.185 | 1.29 | 1.72 |
| Zn3–F10 | 2.089 | 1 | 0.385 | 1.02 | 1.07 |
| Zn12–F17 | 2.108 | 1 | 0.368 | 1.03 | 1.08 |
| Zn2–F21 | 2.119 | 1 | 0.359 | 1.04 | 1.08 |
| Ce7–F2 | 2.266 | 1 | 0.490 | 1.25 | 1.02 |
| Ce4–F22 | 2.285 | 1 | 0.470 | 1.26 | 1.03 |
| Ce2–F2 | 2.302 | 1 | 0.446 | 1.27 | 1.04 |
| Ce5–F19 | 2.305 | 1 | 0.446 | 1.27 | 1.04 |
| Ce5–F22 | 2.311 | 1 | 0.436 | 1.27 | 1.04 |
| Ce2–F16 | 2.314 | 1 | 0.435 | 1.27 | 1.04 |
| Ce3–F16 | 2.318 | 1 | 0.435 | 1.27 | 1.04 |
| Ce8–F19 | 2.318 | 1 | 0.434 | 1.27 | 1.04 |
| Ce6–F18 | 2.395 | 1 | 0.358 | 1.32 | 1.08 |
| Ce1–F23 | 2.401 | 1 | 0.357 | 1.32 | 1.08 |
| Ce1–F13 | 2.406 | 1 | 0.350 | 1.32 | 1.08 |
| Ce6–F11 | 2.408 | 1 | 0.351 | 1.32 | 1.08 |
| Ce6–F1 | 2.408 | 1 | 0.346 | 1.32 | 1.08 |
| Ce1–F7 | 2.409 | 1 | 0.346 | 1.32 | 1.08 |
| Ce1–F8 | 2.411 | 1 | 0.345 | 1.33 | 1.08 |
| Ce6–F4 | 2.419 | 1 | 0.338 | 1.33 | 1.09 |
| Ce8–F9 | 2.421 | 1 | 0.332 | 1.33 | 1.09 |
| Ce3–F3 | 2.422 | 1 | 0.335 | 1.33 | 1.09 |
| Ce6–F20 | 2.422 | 1 | 0.336 | 1.33 | 1.09 |
| Ce3–F1 | 2.423 | 1 | 0.332 | 1.33 | 1.09 |
| Ce1–F6 | 2.424 | 1 | 0.335 | 1.33 | 1.09 |
| Ce8–F14 | 2.426 | 1 | 0.334 | 1.33 | 1.09 |
| Ce8–F12 | 2.431 | 1 | 0.328 | 1.34 | 1.09 |
| Ce6–F15 | 2.433 | 1 | 0.329 | 1.34 | 1.09 |
| Ce7–F24 | 2.434 | 1 | 0.325 | 1.34 | 1.10 |
| Ce5–F1 | 2.436 | 1 | 0.317 | 1.34 | 1.10 |
| Ce5–F20 | 2.439 | 1 | 0.320 | 1.34 | 1.10 |
| Ce4–F7 | 2.441 | 1 | 0.320 | 1.34 | 1.10 |
| Ce1–F5 | 2.442 | 1 | 0.321 | 1.34 | 1.10 |
| Ce3–F9 | 2.442 | 1 | 0.320 | 1.34 | 1.10 |
| Ce1–F21 | 2.443 | 1 | 0.319 | 1.34 | 1.10 |
| Ce7–F5 | 2.443 | 1 | 0.317 | 1.34 | 1.10 |
| Ce3–F12 | 2.444 | 1 | 0.319 | 1.34 | 1.10 |
| Ce1–F10 | 2.445 | 1 | 0.317 | 1.34 | 1.10 |
| Ce6–F24 | 2.447 | 1 | 0.315 | 1.35 | 1.10 |
| Ce8–F10 | 2.447 | 1 | 0.311 | 1.35 | 1.10 |
| Ce4–F18 | 2.450 | 1 | 0.313 | 1.35 | 1.10 |
| Ce3–F14 | 2.452 | 1 | 0.310 | 1.35 | 1.10 |
| Ce4–F15 | 2.452 | 1 | 0.311 | 1.35 | 1.10 |
| Ce2–F6 | 2.453 | 1 | 0.307 | 1.35 | 1.10 |
| Ce2–F8 | 2.459 | 1 | 0.302 | 1.35 | 1.11 |
| Ce6–F17 | 2.459 | 1 | 0.307 | 1.35 | 1.11 |
| Ce8–F6 | 2.459 | 1 | 0.306 | 1.35 | 1.11 |
| Ce7–F13 | 2.466 | 1 | 0.302 | 1.36 | 1.11 |
| Ce8–F3 | 2.466 | 1 | 0.302 | 1.36 | 1.11 |
| Ce4–F11 | 2.468 | 1 | 0.301 | 1.36 | 1.11 |
| Ce4–F24 | 2.468 | 1 | 0.299 | 1.36 | 1.11 |
| Ce4–F5 | 2.470 | 1 | 0.298 | 1.36 | 1.11 |
| Ce7–F7 | 2.472 | 1 | 0.296 | 1.36 | 1.11 |
| Ce3–F17 | 2.476 | 1 | 0.291 | 1.36 | 1.11 |
| Ce5–F3 | 2.477 | 1 | 0.294 | 1.36 | 1.11 |
| Ce7–F15 | 2.481 | 1 | 0.291 | 1.36 | 1.12 |
| Ce2–F9 | 2.487 | 1 | 0.287 | 1.37 | 1.12 |
| Ce7–F4 | 2.494 | 1 | 0.277 | 1.37 | 1.12 |
| Ce4–F21 | 2.497 | 1 | 0.275 | 1.37 | 1.12 |
| Ce8–F8 | 2.498 | 1 | 0.280 | 1.37 | 1.12 |
| Ce3–F20 | 2.499 | 1 | 0.278 | 1.37 | 1.12 |
| Ce2–F12 | 2.500 | 1 | 0.277 | 1.38 | 1.12 |
| Ce7–F23 | 2.504 | 1 | 0.276 | 1.38 | 1.13 |
| Ce5–F14 | 2.542 | 1 | 0.253 | 1.40 | 1.14 |
| Ce2–F23 | 2.544 | 1 | 0.250 | 1.40 | 1.14 |
| Ce2–F13 | 2.545 | 1 | 0.249 | 1.40 | 1.15 |
| Ce5–F11 | 2.550 | 1 | 0.247 | 1.40 | 1.15 |
| Ce5–F18 | 2.552 | 1 | 0.244 | 1.38 | 1.17 |
| Ce5–Te9 | 3.339 | 1 | 0.169 | 1.57 | 1.77 |
| Ce2–Te7 | 3.364 | 1 | 0.161 | 1.55 | 1.82 |
| Ce7–Te14 | 3.397 | 1 | 0.151 | 1.60 | 1.80 |
| Ce4–Te2 | 3.459 | 1 | 0.134 | 1.59 | 1.87 |
| Ce8–Te10 | 3.508 | 1 | 0.116 | 1.61 | 1.89 |
| Ce3–Te6 | 3.641 | 1 | 0.095 | 1.67 | 1.97 |

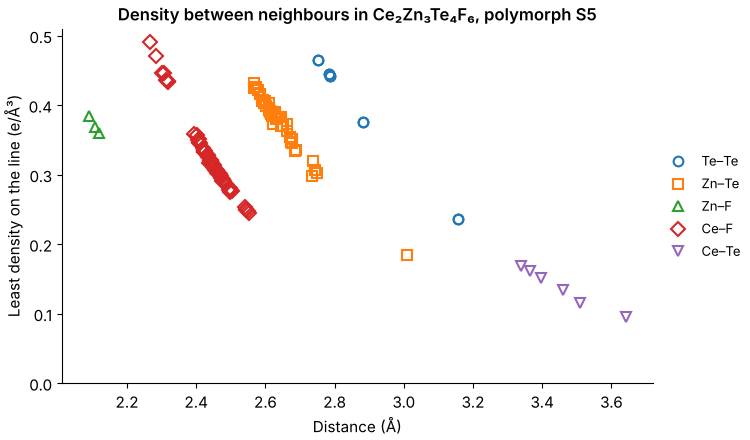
The least electron density on the straight line between each pair of neighbours, against their distance.

This is the density in e/Å³ along the densest contact of each pair of elements, against the share of the way from the first atom to the second.

| Share | Te–Te, 2.75 Å | Zn–Te, 2.57 Å | Zn–F, 2.09 Å | Ce–F, 2.27 Å | Ce–Te, 3.34 Å |
| --- | --- | --- | --- | --- | --- |
| 0.15 | 23.2 | 21.6 | 37.9 | 45.3 | 9.9 |
| 0.20 | 8.21 | 6.9 | 16.3 | 15.1 | 3.2 |
| 0.25 | 2.74 | 2.35 | 6.43 | 5.32 | 1.66 |
| 0.30 | 1.19 | 1 | 2.63 | 2.83 | 0.838 |
| 0.35 | 0.724 | 0.581 | 1.2 | 1.83 | 0.415 |
| 0.40 | 0.553 | 0.455 | 0.637 | 1.19 | 0.23 |
| 0.45 | 0.482 | 0.433 | 0.428 | 0.777 | 0.172 |
| 0.50 | 0.465 | 0.466 | 0.385 | 0.555 | 0.18 |
| 0.55 | 0.487 | 0.542 | 0.454 | 0.49 | 0.23 |
| 0.60 | 0.562 | 0.676 | 0.651 | 0.574 | 0.321 |
| 0.65 | 0.735 | 0.941 | 1.05 | 0.849 | 0.466 |
| 0.70 | 1.2 | 1.64 | 1.79 | 1.44 | 0.702 |
| 0.75 | 2.74 | 3.9 | 3.12 | 2.55 | 1.23 |
| 0.80 | 8.21 | 11.1 | 5.41 | 4.6 | 3.23 |
| 0.85 | 23.2 | 27.2 | 8.89 | 8.01 | 12.2 |

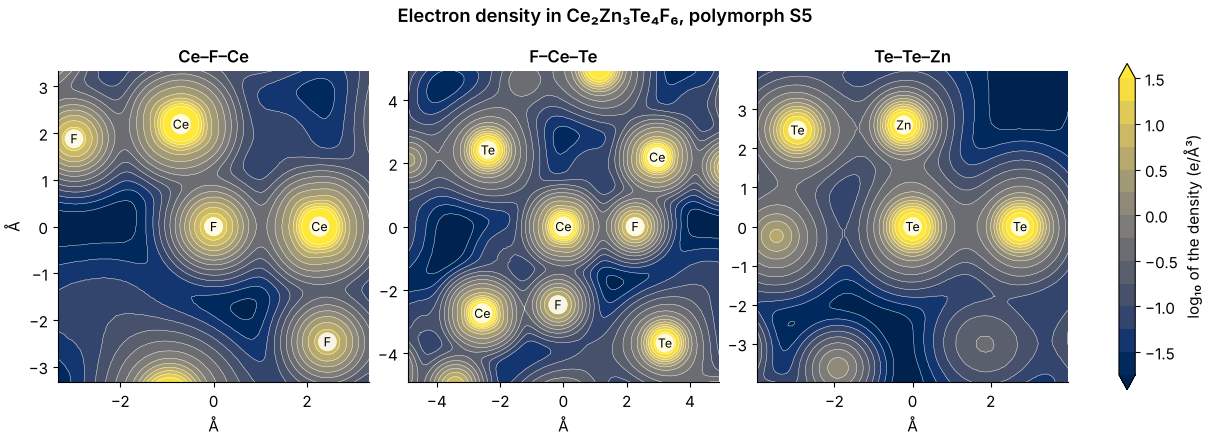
The density of all electrons in planes through Ce–F–Ce, F–Ce–Te and Te–Te–Zn, with contours a quarter of a decade apart. Atoms within 0.35 Å of a plane are labelled.

The electron localisation function, ELF, is near 1 where electrons pair, 0.5 in a uniform gas, and near 0 between closed shells. It was found from the smooth valence orbitals, as the mean of the two spins', on a grid of 48×80×90 points, so it is only qualitative near a nucleus, and means nothing inside the cores. These are its values along the same lines.

| Share | Te–Te | Zn–Te | Zn–F | Ce–F | Ce–Te |
| --- | --- | --- | --- | --- | --- |
| 0.25 | 0.66 | 0.14 | 0.04 | 0.82 | 0.86 |
| 0.30 | 0.71 | 0.21 | 0.10 | 0.88 | 0.76 |
| 0.35 | 0.74 | 0.24 | 0.13 | 0.87 | 0.50 |
| 0.40 | 0.76 | 0.32 | 0.12 | 0.78 | 0.20 |
| 0.45 | 0.77 | 0.55 | 0.09 | 0.52 | 0.16 |
| 0.50 | 0.77 | 0.75 | 0.10 | 0.24 | 0.40 |
| 0.55 | 0.78 | 0.84 | 0.25 | 0.16 | 0.74 |
| 0.60 | 0.78 | 0.85 | 0.51 | 0.28 | 0.90 |
| 0.65 | 0.76 | 0.85 | 0.73 | 0.54 | 0.93 |
| 0.70 | 0.73 | 0.81 | 0.82 | 0.77 | 0.93 |
| 0.75 | 0.68 | 0.75 | 0.83 | 0.82 | 0.91 |

| Pair | Mean ELF where the density is least |
| --- | --- |
| Te–Te | 0.69 |
| Zn–Te | 0.42 |
| Zn–F | 0.09 |
| Ce–F | 0.10 |
| Ce–Te | 0.16 |

Its maxima above 0.6 that lie over 0.45 Å from every nucleus mark bonding pairs, lone pairs, or the closed outer shell of an anion or a cation. One this close to a heavy atom can lie inside its core. In a void with almost no density the function is unreliable. Those over 0.5 Å beyond the nearest atom's covalent radius aren't listed. This is the highest beside each site.

| Nearest site | ELF | Fractional position | Distance (Å) | Next nearest | Its distance (Å) |
| --- | --- | --- | --- | --- | --- |
| Te1 | 0.95 | 0.250 0.738 0.744 | 1.00 | F2 | 2.29 |
| Te15 | 0.95 | 0.896 0.288 0.378 | 0.97 | F1 | 2.38 |
| Te3 | 0.94 | 0.896 0.825 0.633 | 0.95 | Te1 | 3.04 |
| Te16 | 0.94 | 0.396 0.212 0.400 | 1.03 | F22 | 2.76 |
| Te6 | 0.94 | 0.167 0.300 0.544 | 1.07 | Ce3 | 2.60 |
| Te10 | 0.94 | 0.562 0.688 0.578 | 1.10 | Ce8 | 2.43 |
| Te12 | 0.94 | 0.917 0.825 0.844 | 1.07 | Zn5 | 2.86 |
| Te7 | 0.93 | 0.104 0.288 0.811 | 1.09 | Ce2 | 2.28 |
| Te14 | 0.93 | 0.083 0.288 0.100 | 1.07 | Ce7 | 2.36 |
| Te9 | 0.93 | 0.583 0.700 0.289 | 1.18 | Ce5 | 2.18 |
| Te2 | 0.93 | 0.604 0.700 0.011 | 1.14 | Ce4 | 2.37 |
| Te5 | 0.91 | 0.729 0.162 0.289 | 0.98 | Zn9 | 2.47 |
| Ce3 | 0.91 | 0.104 0.575 0.467 | 0.81 | F17 | 1.92 |
| Ce8 | 0.91 | 0.604 0.425 0.656 | 0.80 | F10 | 1.83 |
| Ce7 | 0.91 | 0.083 0.550 0.978 | 0.84 | F4 | 1.91 |
| Ce6 | 0.91 | 0.104 0.475 0.267 | 0.83 | F20 | 1.97 |
| Ce5 | 0.91 | 0.562 0.462 0.367 | 0.75 | F22 | 1.75 |
| Ce2 | 0.90 | 0.042 0.538 0.722 | 0.83 | F16 | 1.79 |
| Ce4 | 0.90 | 0.583 0.450 0.133 | 0.71 | F21 | 1.95 |
| Ce1 | 0.90 | 0.500 0.488 0.889 | 0.79 | F5 | 1.79 |
| Te13 | 0.90 | 0.583 0.175 0.644 | 1.05 | Zn10 | 2.51 |
| Te4 | 0.90 | 0.042 0.812 0.467 | 1.01 | F16 | 2.60 |
| Te8 | 0.89 | 0.771 0.138 0.011 | 1.00 | Zn4 | 1.84 |
| Te11 | 0.89 | 0.896 0.862 0.111 | 1.08 | Zn11 | 1.74 |
| F23 | 0.85 | 0.917 0.350 0.922 | 0.53 | Ce2 | 2.68 |
| F14 | 0.85 | 0.771 0.625 0.467 | 0.56 | Ce8 | 2.62 |
| F13 | 0.85 | 0.271 0.350 0.933 | 0.56 | Ce1 | 2.65 |
| F9 | 0.85 | 0.271 0.375 0.656 | 0.56 | Ce3 | 2.67 |
| F12 | 0.85 | 0.917 0.375 0.656 | 0.54 | Ce3 | 2.63 |
| F16 | 0.85 | 0.062 0.650 0.578 | 0.54 | Ce3 | 2.61 |
| F3 | 0.85 | 0.396 0.625 0.456 | 0.56 | Ce3 | 2.66 |
| F11 | 0.85 | 0.750 0.638 0.200 | 0.54 | Ce5 | 2.57 |
| F19 | 0.85 | 0.625 0.350 0.533 | 0.53 | Ce5 | 2.63 |
| F20 | 0.85 | 0.271 0.412 0.389 | 0.53 | Ce5 | 2.65 |
| F10 | 0.85 | 0.646 0.325 0.800 | 0.57 | Zn3 | 2.14 |
| F18 | 0.85 | 0.438 0.638 0.189 | 0.56 | F11 | 2.50 |
| F4 | 0.85 | 0.042 0.650 0.033 | 0.54 | Zn1 | 2.28 |
| F21 | 0.85 | 0.646 0.338 0.067 | 0.57 | Zn2 | 2.24 |
| F15 | 0.85 | 0.250 0.400 0.178 | 0.54 | Ce6 | 2.56 |
| F17 | 0.85 | 0.042 0.675 0.322 | 0.55 | Zn12 | 2.12 |
| F22 | 0.85 | 0.542 0.362 0.300 | 0.56 | Ce5 | 2.60 |
| F7 | 0.85 | 0.771 0.588 0.944 | 0.54 | Ce1 | 2.61 |
| F24 | 0.85 | 0.917 0.400 0.167 | 0.56 | Ce7 | 2.55 |
| F2 | 0.85 | 0.021 0.625 0.822 | 0.57 | Ce2 | 2.59 |
| F5 | 0.85 | 0.375 0.588 0.944 | 0.54 | Ce7 | 2.49 |
| F8 | 0.84 | 0.417 0.588 0.722 | 0.58 | F6 | 2.66 |
| F1 | 0.84 | 0.917 0.425 0.389 | 0.52 | Ce6 | 2.56 |
| F6 | 0.84 | 0.771 0.575 0.744 | 0.54 | Ce1 | 2.46 |

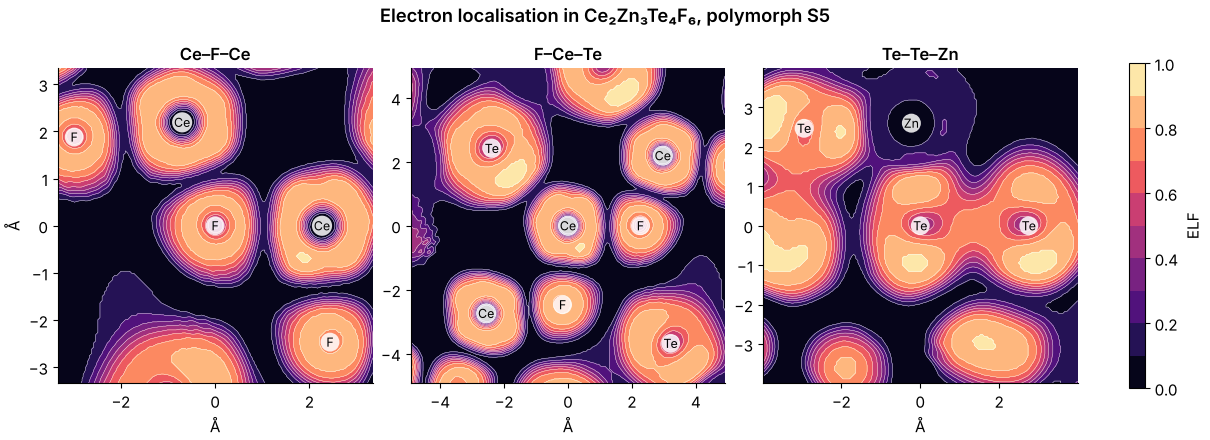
The electron localisation function of the valence electrons in planes through Ce–F–Ce, F–Ce–Te and Te–Te–Zn. Atoms within 0.35 Å of a plane are labelled, and values inside their cores mean nothing. Any specks or ragged edges where the density is low are numerical noise.

VASP averages an electron's electrostatic energy in the smooth density over a small sphere round each nucleus. Between atoms of one element, a lower energy tends to bind the core electrons more tightly. It isn't a core level, which also feels exchange and correlation, and the true shape of the atom's own shells inside its sphere. So calculated core levels can split by more or less. These are VASP's values in eV, with the atoms in order of atomic number.

```
 average (electrostatic) potential at core
       1-118.8297       2-118.2498       3-118.6442       4-118.7396       5-118.6301
       6-118.7125       7-118.7223       8-118.6116       9-118.5879      10-118.9099
      11-118.5146      12-118.5544      13-118.5911      14-118.4544      15-118.5918
      16-118.0960      17-118.7332      18-118.5859      19-118.1204      20-118.5981
      21-118.7914      22-118.1870      23-118.4837      24-118.6778      25 -69.6470
      26 -69.7172      27 -69.6866      28 -69.6563      29 -69.4892      30 -69.7661
      31 -69.6787      32 -69.5364      33 -69.7650      34 -69.7178      35 -69.6394
      36 -69.6442      37 -94.7190      38 -94.2669      39 -94.7877      40 -94.5342
      41 -94.7269      42 -94.6680      43 -94.1986      44 -94.5088      45 -94.2081
      46 -94.8253      47 -94.4774      48 -94.7667      49 -94.3571      50 -94.3944
      51 -94.8183      52 -95.0209      53 -88.4288      54 -88.0662      55 -88.2208
      56 -88.2050      57 -88.0584      58 -88.4104      59 -88.1978      60 -88.2089
```

| Site | Energy at the core (eV) | Below the element's mean (eV) | Madelung potential of the Bader charges (V) | Of the nominal charges (V) |
| --- | --- | --- | --- | --- |
| Ce1 | -88.429 | +0.20 | -19.45 | -20.91 |
| Ce2 | -88.066 | -0.16 | -19.29 | -23.59 |
| Ce3 | -88.221 | 0.00 | -19.49 | -24.66 |
| Ce4 | -88.205 | -0.02 | -19.23 | -21.14 |
| Ce5 | -88.058 | -0.17 | -19.28 | -23.71 |
| Ce6 | -88.410 | +0.19 | -19.46 | -21.29 |
| Ce7 | -88.198 | -0.03 | -19.19 | -21.21 |
| Ce8 | -88.209 | -0.02 | -19.47 | -24.54 |
| Zn1 | -69.647 | -0.01 | -7.09 | -17.75 |
| Zn2 | -69.717 | +0.06 | -7.27 | -16.84 |
| Zn3 | -69.687 | +0.02 | -7.70 | -17.22 |
| Zn4 | -69.656 | -0.01 | -5.93 | -16.38 |
| Zn5 | -69.489 | -0.17 | -5.12 | -27.19 |
| Zn6 | -69.766 | +0.10 | -4.63 | -30.25 |
| Zn7 | -69.679 | +0.02 | -5.41 | -23.67 |
| Zn8 | -69.536 | -0.13 | -5.43 | -25.84 |
| Zn9 | -69.765 | +0.10 | -5.03 | -25.08 |
| Zn10 | -69.718 | +0.06 | -4.63 | -31.20 |
| Zn11 | -69.639 | -0.02 | -5.96 | -16.72 |
| Zn12 | -69.644 | -0.02 | -7.43 | -16.40 |
| Te1 | -94.719 | +0.14 | +0.52 | +1.81 |
| Te2 | -94.267 | -0.31 | +4.57 | +16.88 |
| Te3 | -94.788 | +0.21 | +0.87 | -0.03 |
| Te4 | -94.534 | -0.05 | +4.58 | +11.77 |
| Te5 | -94.727 | +0.15 | +3.05 | +7.87 |
| Te6 | -94.668 | +0.09 | +0.86 | +2.05 |
| Te7 | -94.199 | -0.38 | +4.72 | +18.32 |
| Te8 | -94.509 | -0.07 | +5.24 | +19.60 |
| Te9 | -94.208 | -0.37 | +4.82 | +19.37 |
| Te10 | -94.825 | +0.25 | +1.83 | +6.01 |
| Te11 | -94.477 | -0.10 | +5.27 | +19.47 |
| Te12 | -94.767 | +0.19 | +1.61 | +4.71 |
| Te13 | -94.357 | -0.22 | +4.54 | +10.17 |
| Te14 | -94.394 | -0.19 | +4.85 | +18.47 |
| Te15 | -94.818 | +0.24 | +0.60 | +2.83 |
| Te16 | -95.021 | +0.44 | +0.85 | +1.04 |
| F1 | -118.830 | +0.26 | +10.13 | +20.42 |
| F2 | -118.250 | -0.32 | +8.39 | +16.43 |
| F3 | -118.644 | +0.08 | +9.93 | +20.68 |
| F4 | -118.740 | +0.17 | +9.27 | +21.98 |
| F5 | -118.630 | +0.06 | +10.02 | +23.53 |
| F6 | -118.713 | +0.15 | +9.81 | +20.31 |
| F7 | -118.722 | +0.15 | +10.05 | +23.47 |
| F8 | -118.612 | +0.04 | +9.81 | +20.09 |
| F9 | -118.588 | +0.02 | +9.98 | +20.55 |
| F10 | -118.910 | +0.34 | +9.47 | +22.10 |
| F11 | -118.515 | -0.05 | +10.07 | +23.77 |
| F12 | -118.554 | -0.01 | +9.93 | +20.74 |
| F13 | -118.591 | +0.02 | +10.26 | +24.60 |
| F14 | -118.454 | -0.11 | +9.74 | +20.36 |
| F15 | -118.592 | +0.02 | +9.96 | +23.47 |
| F16 | -118.096 | -0.47 | +8.43 | +15.69 |
| F17 | -118.733 | +0.17 | +9.26 | +21.75 |
| F18 | -118.586 | +0.02 | +10.25 | +24.57 |
| F19 | -118.120 | -0.45 | +8.46 | +15.49 |
| F20 | -118.598 | +0.03 | +9.73 | +19.59 |
| F21 | -118.791 | +0.22 | +9.35 | +22.57 |
| F22 | -118.187 | -0.38 | +8.42 | +16.44 |
| F23 | -118.484 | -0.08 | +10.03 | +23.91 |
| F24 | -118.678 | +0.11 | +10.08 | +23.29 |

The Madelung potentials are Ewald sums over point charges at the other nuclei. A higher one binds electrons more tightly, but it leaves out the atom's own charge and the shapes of its neighbours, so it need not follow small shifts. Their energy, E = ½ Σ qV, is -5.21 eV per atom with the Bader charges and -17.33 with the nominal ones.

## Thermal expansion and heat capacity of polymorph S5

The phonons here are calculated in the learned interatomic potential that was used for the structure search.

A harmonic crystal doesn't expand. A real one does because its frequencies change with strain, so that straining it can lower the phonons' free energy at the cost of some elastic energy. Two routes are taken. The first expands to first order about the static structure, which gives every direction. The second finds the least of the free energy over several volumes, which also gives the bulk modulus against temperature, but it keeps the static shape of the cell at each volume. Neither includes the change of frequency that the phonons' own amplitudes bring.

### Polymorph S5

The structure (P1, 60 atoms) was taken from DFT and relaxed again in the learned potential, since phonons need a structure at rest in the forces that are used. Its volume went from 21.779 to 21.719 Å³ per atom, a change of −0.3%, and the furthest that an atom moved within the cell was 0.128 Å. The conventional cell is then a = 7.309, b = 13.161 and c = 14.815 Å, with α = 66.1°, β = 89.8° and γ = 89.7°.

The force constants come from moving each of the 60 atoms of the primitive cell by ±0.02 Å along three axes, in a supercell of 1980 atoms whose shortest repeat is 36.9 Å. On a mesh of 10×6×6 wave vectors, which avoids Γ, the frequencies reach 12.98 THz and average 5.44 THz. The lowest is 0.16 THz, so none is imaginary.

The mesh's modes are spread as follows, per atom of the crystal. Each mode is divided among the elements by their shares of its kinetic energy.

| Frequency (THz) | All | F | Zn | Te | Ce |
| --- | --- | --- | --- | --- | --- |
| 0.00 to 0.43 | 0.0031 | 0.0003 | 0.0006 | 0.0016 | 0.0007 |
| 0.43 to 0.87 | 0.0410 | 0.0022 | 0.0099 | 0.0229 | 0.0060 |
| 0.87 to 1.30 | 0.1395 | 0.0055 | 0.0375 | 0.0796 | 0.0170 |
| 1.30 to 1.73 | 0.1937 | 0.0087 | 0.0521 | 0.0998 | 0.0330 |
| 1.73 to 2.16 | 0.1800 | 0.0089 | 0.0475 | 0.0809 | 0.0427 |
| 2.16 to 2.60 | 0.1056 | 0.0067 | 0.0233 | 0.0527 | 0.0229 |
| 2.60 to 3.03 | 0.1132 | 0.0100 | 0.0255 | 0.0456 | 0.0322 |
| 3.03 to 3.46 | 0.1362 | 0.0139 | 0.0265 | 0.0560 | 0.0398 |
| 3.46 to 3.89 | 0.1628 | 0.0222 | 0.0308 | 0.0784 | 0.0313 |
| 3.89 to 4.33 | 0.1322 | 0.0331 | 0.0234 | 0.0553 | 0.0205 |
| 4.33 to 4.76 | 0.1216 | 0.0298 | 0.0351 | 0.0402 | 0.0165 |
| 4.76 to 5.19 | 0.0993 | 0.0308 | 0.0317 | 0.0207 | 0.0162 |
| 5.19 to 5.63 | 0.1671 | 0.0378 | 0.0561 | 0.0552 | 0.0180 |
| 5.63 to 6.06 | 0.2273 | 0.0522 | 0.0996 | 0.0606 | 0.0149 |
| 6.06 to 6.49 | 0.1840 | 0.0575 | 0.0719 | 0.0397 | 0.0149 |
| 6.49 to 6.92 | 0.1087 | 0.0693 | 0.0208 | 0.0076 | 0.0110 |
| 6.92 to 7.36 | 0.0936 | 0.0748 | 0.0027 | 0.0010 | 0.0151 |
| 7.36 to 7.79 | 0.1012 | 0.0885 | 0.0017 | 0.0007 | 0.0102 |
| 7.79 to 8.22 | 0.0974 | 0.0880 | 0.0011 | 0.0005 | 0.0079 |
| 8.22 to 8.65 | 0.0932 | 0.0862 | 0.0006 | 0.0004 | 0.0061 |
| 8.65 to 9.09 | 0.0738 | 0.0706 | 0.0003 | 0.0002 | 0.0028 |
| 9.09 to 9.52 | 0.0839 | 0.0806 | 0.0002 | 0.0002 | 0.0029 |
| 9.52 to 9.95 | 0.0811 | 0.0776 | 0.0003 | 0.0002 | 0.0031 |
| 9.95 to 10.39 | 0.0603 | 0.0571 | 0.0002 | 0.0001 | 0.0029 |
| 10.39 to 10.82 | 0.0616 | 0.0563 | 0.0001 | 0.0000 | 0.0051 |
| 10.82 to 11.25 | 0.0076 | 0.0069 | 0.0000 | 0.0000 | 0.0006 |
| 11.25 to 11.68 | 0.0149 | 0.0140 | 0.0001 | 0.0000 | 0.0008 |
| 11.68 to 12.12 | 0.0376 | 0.0353 | 0.0001 | 0.0000 | 0.0022 |
| 12.12 to 12.55 | 0.0434 | 0.0416 | 0.0001 | 0.0000 | 0.0017 |
| 12.55 to 12.98 | 0.0349 | 0.0337 | 0.0002 | 0.0000 | 0.0010 |

#### Heat capacity and entropy

With x = hν/kT, a mode adds k·x²eˣ/(eˣ − 1)² to the heat capacity, k[x/(eˣ − 1) − ln(1 − e⁻ˣ)] to the entropy, and hν/2 + kT ln(1 − e⁻ˣ) to the free energy. These are averaged over the mesh, and given per atom. The mean square frequency is 38.73 THz², which corresponds to a Debye temperature of (h/k)·√(5⟨ν²⟩/3) = 386 K.

| T (K) | Free energy (meV) | Energy (meV) | Entropy (k) | Cv (k) | Cv (J/(g K)) |
| --- | --- | --- | --- | --- | --- |
| 0 | 33.73 | 33.73 | 0.0000 | 0.0000 | 0.0000 |
| 30 | 33.53 | 34.17 | 0.2508 | 0.4742 | 0.0537 |
| 40 | 33.24 | 34.68 | 0.4176 | 0.6953 | 0.0788 |
| 50 | 32.80 | 35.37 | 0.5961 | 0.9123 | 0.1034 |
| 75 | 31.02 | 37.89 | 1.0624 | 1.4055 | 0.1592 |
| 100 | 28.23 | 41.35 | 1.5224 | 1.7929 | 0.2031 |
| 125 | 24.48 | 45.54 | 1.9548 | 2.0775 | 0.2354 |
| 150 | 19.83 | 50.24 | 2.3527 | 2.2829 | 0.2587 |
| 200 | 8.15 | 60.70 | 3.0487 | 2.5417 | 0.2880 |
| 250 | −6.28 | 71.99 | 3.6329 | 2.6867 | 0.3044 |
| 300 | −23.03 | 83.77 | 4.1311 | 2.7741 | 0.3143 |
| 350 | −41.78 | 95.85 | 4.5632 | 2.8300 | 0.3206 |
| 400 | −62.28 | 108.13 | 4.9437 | 2.8678 | 0.3249 |
| 450 | −84.33 | 120.54 | 5.2832 | 2.8944 | 0.3279 |
| 500 | −107.76 | 133.06 | 5.5892 | 2.9138 | 0.3301 |
| 600 | −158.29 | 158.29 | 6.1229 | 2.9395 | 0.3330 |
| 700 | −213.06 | 183.69 | 6.5773 | 2.9553 | 0.3348 |
| 800 | −271.48 | 209.21 | 6.9726 | 2.9656 | 0.3360 |
| 900 | −333.10 | 234.80 | 7.3224 | 2.9728 | 0.3368 |
| 1000 | −397.57 | 260.44 | 7.6359 | 2.9779 | 0.3374 |

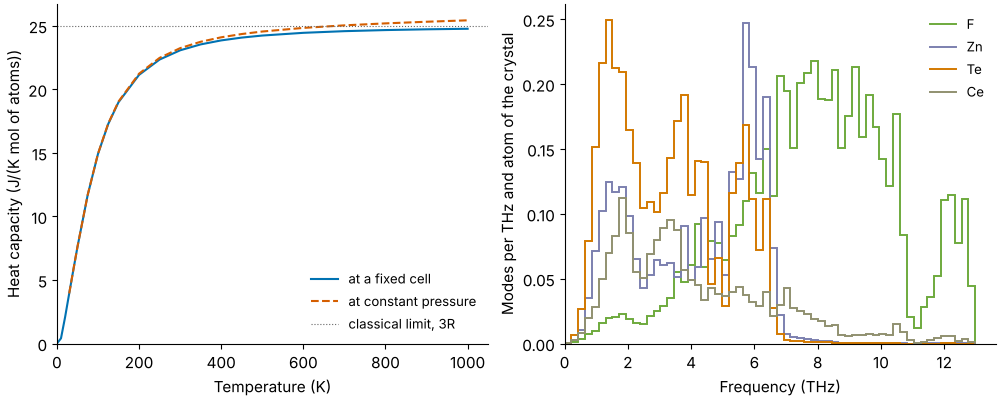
The lattice's heat capacity in S5 (left), and the density of the phonons from which it comes, divided among the elements by their shares of each mode's kinetic energy (right).

#### Stiffness

The cell was strained by ±0.6% in each of the six Voigt directions, with shears as engineering strains, and its atoms were relaxed each time. x, y and z are the Cartesian axes in which the conventional cell's unit vectors are a = (1.000, 0.000, 0.000), b = (0.006, 1.000, 0.000), c = (0.004, 0.405, 0.914). Stresses are in GPa, and positive in tension.

| Strain | xx | yy | zz | yz | xz | xy | Energy (meV/atom) | Largest shift (Å) |
| --- | --- | --- | --- | --- | --- | --- | --- | --- |
| +xx | 0.616 | 0.136 | 0.229 | 0.058 | −0.001 | 0.001 | 0.255 | 0.017 |
| −xx | −0.636 | −0.143 | −0.235 | −0.059 | 0.000 | 0.000 | 0.261 | 0.016 |
| +yy | 0.138 | 0.300 | 0.191 | 0.054 | −0.007 | 0.012 | 0.126 | 0.029 |
| −yy | −0.141 | −0.311 | −0.194 | −0.052 | 0.006 | −0.011 | 0.129 | 0.030 |
| +zz | 0.230 | 0.190 | 0.594 | 0.121 | −0.012 | −0.003 | 0.246 | 0.051 |
| −zz | −0.234 | −0.193 | −0.599 | −0.123 | 0.012 | 0.004 | 0.244 | 0.065 |
| +yz | 0.059 | 0.052 | 0.120 | 0.142 | 0.005 | −0.003 | 0.058 | 0.012 |
| −yz | −0.059 | −0.054 | −0.124 | −0.141 | −0.006 | 0.002 | 0.061 | 0.013 |
| +xz | −0.003 | −0.008 | −0.014 | 0.005 | 0.164 | 0.053 | 0.070 | 0.015 |
| −xz | −0.001 | 0.006 | 0.012 | −0.006 | −0.164 | −0.054 | 0.070 | 0.015 |
| +xy | 0.000 | 0.010 | −0.005 | −0.003 | 0.053 | 0.076 | 0.031 | 0.015 |
| −xy | −0.001 | −0.011 | 0.003 | 0.003 | −0.054 | −0.076 | 0.035 | 0.014 |

Each column of the stiffness is the difference between two such stresses over 0.012. So C₁₁ = (0.616 − (−0.636))/0.012 = 104.3 GPa. Making the matrix symmetric and giving it the relaxed structure's symmetry changes no entry by more than 0.1 GPa.

| C (GPa) | xx | yy | zz | yz | xz | xy |
| --- | --- | --- | --- | --- | --- | --- |
| xx | 104.3 | 23.2 | 38.7 | 9.8 | −0.1 | 0.1 |
| yy | 23.2 | 50.9 | 32.0 | 8.8 | −1.1 | 1.8 |
| zz | 38.7 | 32.0 | 99.5 | 20.4 | −2.1 | −0.6 |
| yz | 9.8 | 8.8 | 20.4 | 23.6 | 0.9 | −0.5 |
| xz | −0.1 | −1.1 | −2.1 | 0.9 | 27.3 | 8.9 |
| xy | 0.1 | 1.8 | −0.6 | −0.5 | 8.9 | 12.7 |

Its least eigenvalue is 8.3 GPa, so it resists every strain. Its inverse is the compliance S, and one over the sum of S's upper left nine entries is the static bulk modulus under even pressure, 37.0 GPa.

#### Grüneisen parameters

The force constants were calculated again in each of the twelve strained cells. A mode with eigenvector e and angular frequency ω then has γᵢ = −⟨e|∂D/∂εᵢ|e⟩/(2ω²) = −∂ln ω/∂εᵢ, where D is the dynamical matrix, and its volume parameter is the mean of γ along x, y and z. The optical modes at Γ are these. Modes within 0.005 THz share their mean. No separate long-range electric term is added to the phonons, so the splitting of longitudinal from transverse optical modes is missing at Γ and rough near it.

| Mode | THz | Mostly | γ xx | γ yy | γ zz | γ volume |
| --- | --- | --- | --- | --- | --- | --- |
| 4 | 0.72 | Te 37% | −1.66 | 0.46 | −2.71 | −1.30 |
| 5 | 0.78 | Ce 43% | 0.71 | 0.22 | −0.74 | 0.06 |
| 6 | 0.85 | Te 54% | −2.76 | −6.26 | −9.23 | −6.08 |
| 7 | 0.97 | Te 67% | −0.31 | 0.07 | −0.14 | −0.12 |
| 8 | 0.98 | Te 55% | −0.38 | −1.67 | −5.41 | −2.49 |
| 9 | 1.12 | Te 58% | 0.17 | 1.34 | −0.09 | 0.47 |
| 10 | 1.15 | Te 44% | −0.66 | 1.53 | −1.05 | −0.06 |
| 11 | 1.15 | Te 70% | −0.21 | 0.64 | −0.71 | −0.09 |
| 12 | 1.23 | Te 58% | 0.15 | 0.24 | 0.70 | 0.37 |
| 13 | 1.27 | Te 48% | −0.21 | 0.17 | −0.34 | −0.13 |
| 14 | 1.27 | Te 63% | −0.21 | 0.17 | −0.34 | −0.13 |
| 15 | 1.32 | Te 65% | −0.63 | −0.22 | −1.20 | −0.68 |
| 16 | 1.37 | Te 63% | −0.72 | −0.44 | −0.62 | −0.59 |
| 17 | 1.44 | Te 58% | 0.04 | 0.55 | 0.16 | 0.25 |
| 18 | 1.50 | Te 62% | −0.10 | −0.46 | 0.52 | −0.01 |
| 19 | 1.56 | Te 56% | −0.05 | 0.22 | −0.67 | −0.17 |
| 20 | 1.63 | Te 56% | 0.10 | −0.19 | −0.62 | −0.24 |
| 21 | 1.67 | Te 38% | −0.46 | 1.16 | −0.47 | 0.08 |
| 22 | 1.75 | Te 62% | −0.32 | 0.09 | 0.17 | −0.02 |
| 23 | 1.76 | Te 48% | −0.34 | −0.24 | −0.77 | −0.45 |
| 24 | 1.78 | Te 58% | 0.13 | −0.18 | −0.64 | −0.23 |
| 25 | 1.83 | Te 46% | −0.24 | −0.19 | −0.73 | −0.39 |
| 26 | 1.88 | Te 40% | −0.13 | 0.03 | −0.02 | −0.04 |
| 27 | 1.91 | Te 48% | −0.11 | −0.40 | −0.34 | −0.28 |
| 28 | 1.95 | Te 39% | −0.21 | 0.47 | −0.16 | 0.03 |
| 29 | 1.98 | Ce 51% | −0.56 | 1.25 | 0.46 | 0.38 |
| 30 | 2.00 | Ce 57% | 1.19 | 0.33 | 1.00 | 0.84 |
| 31 | 2.02 | Te 44% | −0.07 | 0.45 | 0.28 | 0.22 |
| 32 | 2.04 | Te 45% | 0.40 | 1.13 | 0.88 | 0.80 |
| 33 | 2.08 | Te 42% | 0.36 | 0.45 | 0.29 | 0.37 |
| 34 | 2.09 | Ce 65% | 1.04 | 0.24 | 0.83 | 0.70 |
| 35 | 2.14 | Te 56% | 0.48 | 0.21 | −0.36 | 0.11 |
| 36 | 2.18 | Te 51% | −0.01 | 0.19 | 0.17 | 0.12 |
| 37 | 2.25 | Te 53% | −0.10 | 0.13 | 0.15 | 0.06 |
| 38 | 2.39 | Te 64% | 0.48 | 0.77 | −0.04 | 0.40 |
| 39 | 2.43 | Te 72% | 0.73 | 0.88 | 0.22 | 0.61 |
| 40 | 2.54 | Te 53% | 0.85 | 0.79 | −0.04 | 0.53 |
| 41 | 2.59 | Te 55% | 0.43 | 1.01 | 0.41 | 0.62 |
| 42 | 2.71 | Te 54% | 0.85 | 1.74 | 0.40 | 1.00 |
| 43 | 2.76 | Te 57% | 0.51 | 0.73 | 0.27 | 0.50 |
| 44 | 2.80 | Te 54% | 0.92 | 1.24 | 0.31 | 0.82 |
| 45 | 2.88 | Te 56% | 0.69 | 0.59 | −1.00 | 0.10 |
| 46 | 2.95 | Ce 80% | 1.83 | 0.44 | 1.66 | 1.31 |
| 47 | 3.05 | Te 42% | 0.79 | 0.91 | −0.35 | 0.45 |
| 48 | 3.09 | Te 53% | 1.07 | 0.42 | −0.72 | 0.26 |
| 49 | 3.19 | Te 51% | 0.92 | 1.13 | 1.09 | 1.05 |
| 50 | 3.25 | Te 53% | 0.28 | 0.79 | 0.83 | 0.63 |
| 51 | 3.27 | Te 46% | 1.07 | 0.65 | 0.20 | 0.64 |
| 52 | 3.32 | Te 51% | 0.55 | 0.86 | 0.78 | 0.73 |
| 53 | 3.38 | Te 64% | 0.70 | 1.44 | 1.52 | 1.22 |
| 54 | 3.45 | Te 52% | 1.17 | 0.67 | 0.84 | 0.89 |
| 55 | 3.47 | F 39% | 0.56 | 0.40 | 0.73 | 0.56 |
| 56 | 3.48 | Te 35% | 0.77 | 0.84 | 0.45 | 0.69 |
| 57 | 3.50 | Ce 54% | 1.02 | 0.27 | 1.09 | 0.79 |
| 58 | 3.62 | Te 66% | 0.55 | 1.39 | 1.57 | 1.17 |
| 59 | 3.66 | Te 64% | 0.75 | 0.80 | 0.94 | 0.83 |
| 60 | 3.69 | Te 40% | 0.84 | 0.77 | 1.78 | 1.13 |
| 61 | 3.73 | F 28% | 0.88 | 0.93 | 1.69 | 1.16 |
| 62 | 3.76 | Te 53% | 1.02 | 0.78 | 1.35 | 1.05 |
| 63 | 3.78 | Te 28% | 0.64 | 0.86 | 1.47 | 0.99 |
| 64 | 3.89 | Te 72% | 1.19 | 0.68 | 1.12 | 1.00 |
| 65 | 3.91 | Te 48% | 1.37 | 1.17 | 1.18 | 1.24 |
| 66 | 3.95 | Te 51% | 1.06 | 0.72 | 1.12 | 0.97 |
| 67 | 3.97 | Ce 34% | 0.51 | 0.70 | 1.20 | 0.80 |
| 68 | 4.06 | F 34% | 1.03 | 0.48 | 1.36 | 0.95 |
| 69 | 4.09 | F 76% | 1.07 | 0.51 | 1.62 | 1.07 |
| 70 | 4.16 | F 60% | 1.02 | 0.63 | 1.86 | 1.17 |
| 71 | 4.17 | Te 46% | 0.95 | 0.54 | 1.48 | 0.99 |
| 72 | 4.22 | Te 70% | 1.21 | 0.88 | 1.49 | 1.19 |
| 73 | 4.28 | Te 43% | 1.91 | 0.82 | 0.94 | 1.22 |
| 74 | 4.41 | Te 54% | 1.30 | 0.59 | 0.93 | 0.94 |
| 75 | 4.44 | Te 49% | 0.53 | 0.63 | 0.95 | 0.70 |
| 76 | 4.46 | Te 38% | 1.22 | 0.67 | 1.01 | 0.97 |
| 77 | 4.48 | Te 39% | 0.96 | 0.94 | 1.34 | 1.08 |
| 78 | 4.58 | Zn 32% | 1.51 | 0.75 | 0.93 | 1.06 |
| 79 | 4.64 | Zn 46% | 1.72 | 0.98 | 1.20 | 1.30 |
| 80 | 4.73 | Ce 57% | 0.87 | 0.67 | 1.74 | 1.09 |
| 81 | 4.77 | Zn 55% | 0.84 | 1.16 | 1.41 | 1.14 |
| 82 | 4.87 | F 49% | 0.96 | 0.22 | 1.09 | 0.76 |
| 83 | 4.92 | Zn 46% | 1.09 | 0.68 | 1.41 | 1.06 |
| 84 | 4.99 | F 52% | 0.97 | 0.28 | 0.94 | 0.73 |
| 85 | 5.03 | Ce 38% | 0.81 | 0.50 | 1.51 | 0.94 |
| 86 | 5.15 | Zn 54% | 0.90 | 0.73 | 1.93 | 1.19 |
| 87 | 5.22 | Zn 60% | 0.84 | 0.55 | 0.96 | 0.78 |
| 88 | 5.31 | Zn 57% | 0.99 | 0.81 | 1.41 | 1.07 |
| 89 | 5.34 | Zn 46% | 0.82 | 1.00 | 1.98 | 1.27 |
| 90 | 5.39 | F 33% | 1.92 | 1.07 | 1.46 | 1.48 |
| 91 | 5.41 | Te 49% | 1.37 | 0.75 | 1.22 | 1.11 |
| 92 | 5.47 | Te 47% | 1.16 | 0.52 | 1.37 | 1.01 |
| 93 | 5.52 | F 48% | 1.60 | 0.87 | 1.86 | 1.44 |
| 94 | 5.54 | Zn 34% | 1.94 | 0.89 | 1.13 | 1.32 |
| 95 | 5.59 | Zn 31% | 1.60 | 0.87 | 1.61 | 1.36 |
| 96 | 5.63 | Zn 55% | 1.23 | 1.10 | 1.53 | 1.29 |
| 97 | 5.66 | Zn 54% | 1.15 | 1.29 | 1.59 | 1.34 |
| 98 | 5.68 | Zn 36% | 1.49 | 0.93 | 1.86 | 1.43 |
| 99 | 5.70 | Zn 54% | 1.24 | 1.33 | 1.87 | 1.48 |
| 100 | 5.75 | F 42% | 1.29 | 0.79 | 2.07 | 1.39 |
| 101 | 5.76 | Zn 53% | 0.85 | 1.20 | 1.76 | 1.27 |
| 102 | 5.80 | Zn 44% | 1.70 | 0.97 | 1.82 | 1.50 |
| 103 | 5.83 | F 38% | 1.98 | 0.95 | 1.40 | 1.44 |
| 104 | 5.85 | Zn 48% | 1.02 | 0.78 | 1.56 | 1.12 |
| 105 | 5.89 | F 55% | 1.51 | 0.93 | 2.05 | 1.50 |
| 106 | 5.91 | Zn 51% | 1.26 | 0.94 | 1.55 | 1.25 |
| 107 | 5.94 | Zn 63% | 1.09 | 1.06 | 1.43 | 1.19 |
| 108 | 5.99 | F 75% | 1.73 | 0.86 | 2.72 | 1.77 |
| 109 | 6.01 | Zn 57% | 1.19 | 1.21 | 1.82 | 1.41 |
| 110 | 6.01 | Zn 56% | 1.19 | 1.21 | 1.82 | 1.41 |
| 111 | 6.11 | Zn 60% | 1.08 | 0.98 | 1.31 | 1.12 |
| 112 | 6.19 | Zn 41% | 1.70 | 1.07 | 1.59 | 1.45 |
| 113 | 6.23 | F 43% | 2.45 | 0.71 | 1.23 | 1.47 |
| 114 | 6.27 | Zn 32% | 1.81 | 0.76 | 0.96 | 1.18 |
| 115 | 6.30 | Zn 38% | 2.19 | 0.79 | 0.84 | 1.27 |
| 116 | 6.32 | F 46% | 2.51 | 0.69 | 1.06 | 1.42 |
| 117 | 6.34 | Zn 46% | 1.55 | 1.20 | 1.88 | 1.54 |
| 118 | 6.39 | Zn 43% | 1.82 | 0.85 | 1.39 | 1.36 |
| 119 | 6.42 | F 41% | 1.62 | 0.69 | 1.53 | 1.28 |
| 120 | 6.45 | F 36% | 1.94 | 0.61 | 1.37 | 1.31 |
| 121 | 6.47 | F 40% | 1.99 | 0.36 | 0.40 | 0.92 |
| 122 | 6.51 | Zn 49% | 1.36 | 0.97 | 1.72 | 1.35 |
| 123 | 6.59 | Zn 49% | 1.50 | 1.08 | 1.59 | 1.39 |
| 124 | 6.64 | F 74% | 2.72 | 0.76 | 1.59 | 1.69 |
| 125 | 6.69 | F 72% | 1.82 | 1.43 | 2.09 | 1.78 |
| 126 | 6.75 | F 81% | 2.18 | 0.74 | 1.45 | 1.46 |
| 127 | 6.84 | F 83% | 1.26 | 1.77 | 2.85 | 1.96 |
| 128 | 6.93 | F 86% | 2.11 | 1.15 | 2.25 | 1.84 |
| 129 | 7.01 | F 84% | 2.69 | 0.92 | 1.07 | 1.56 |
| 130 | 7.06 | F 73% | 1.41 | 0.81 | 1.64 | 1.29 |
| 131 | 7.06 | F 71% | 1.41 | 0.81 | 1.64 | 1.29 |
| 132 | 7.26 | F 92% | 1.81 | 0.85 | 1.67 | 1.44 |
| 133 | 7.29 | F 87% | 1.23 | 1.20 | 1.86 | 1.43 |
| 134 | 7.43 | F 81% | 1.73 | 0.60 | 1.65 | 1.33 |
| 135 | 7.53 | F 86% | 1.12 | 0.75 | 2.00 | 1.29 |
| 136 | 7.55 | F 90% | 1.40 | 1.20 | 2.12 | 1.57 |
| 137 | 7.62 | F 87% | 1.35 | 0.67 | 1.66 | 1.23 |
| 138 | 7.67 | F 83% | 2.16 | 0.31 | 1.21 | 1.23 |
| 139 | 7.76 | F 90% | 1.37 | 0.65 | 1.90 | 1.31 |
| 140 | 7.96 | F 88% | 1.96 | 0.56 | 1.61 | 1.38 |
| 141 | 8.07 | F 93% | 1.53 | 0.66 | 1.71 | 1.30 |
| 142 | 8.12 | F 95% | 1.80 | 0.50 | 1.51 | 1.27 |
| 143 | 8.17 | F 93% | 1.58 | 0.64 | 1.50 | 1.24 |
| 144 | 8.26 | F 84% | 1.97 | 0.10 | 0.46 | 0.84 |
| 145 | 8.36 | F 91% | 1.55 | 0.68 | 1.30 | 1.18 |
| 146 | 8.42 | F 94% | 1.30 | 0.52 | 1.28 | 1.03 |
| 147 | 8.45 | F 95% | 1.54 | 0.42 | 1.05 | 1.00 |
| 148 | 8.48 | F 91% | 1.70 | 0.44 | 1.19 | 1.11 |
| 149 | 8.52 | F 97% | 1.91 | 0.34 | 0.89 | 1.05 |
| 150 | 8.60 | F 92% | 1.60 | 0.41 | 1.09 | 1.03 |
| 151 | 8.62 | F 90% | 1.45 | 0.47 | 1.26 | 1.06 |
| 152 | 8.71 | F 93% | 1.61 | 0.37 | 1.16 | 1.05 |
| 153 | 8.76 | F 93% | 1.46 | 0.54 | 1.29 | 1.09 |
| 154 | 8.79 | F 94% | 1.67 | 0.53 | 1.30 | 1.17 |
| 155 | 8.87 | F 95% | 1.79 | 0.21 | 0.91 | 0.97 |
| 156 | 8.99 | F 94% | 1.12 | 0.31 | 1.12 | 0.85 |
| 157 | 9.16 | F 98% | 0.56 | 0.42 | 1.26 | 0.75 |
| 158 | 9.21 | F 98% | 0.67 | 0.28 | 1.11 | 0.69 |
| 159 | 9.26 | F 97% | 0.58 | 0.25 | 1.13 | 0.65 |
| 160 | 9.32 | F 94% | 0.88 | 0.95 | 1.08 | 0.97 |
| 161 | 9.49 | F 97% | 0.73 | 0.59 | 0.88 | 0.73 |
| 162 | 9.58 | F 95% | 1.06 | 0.61 | 0.81 | 0.83 |
| 163 | 9.64 | F 96% | 1.25 | 0.46 | 0.67 | 0.79 |
| 164 | 9.69 | F 95% | 0.92 | 0.68 | 0.88 | 0.83 |
| 165 | 9.79 | F 97% | 0.74 | 0.55 | 0.75 | 0.68 |
| 166 | 9.92 | F 94% | 0.97 | 0.70 | 0.64 | 0.77 |
| 167 | 10.06 | F 97% | 0.76 | 0.97 | 0.54 | 0.76 |
| 168 | 10.18 | F 95% | 0.48 | 0.76 | 0.71 | 0.65 |
| 169 | 10.44 | F 92% | 0.51 | 0.41 | 0.84 | 0.59 |
| 170 | 10.50 | F 97% | 2.06 | 0.18 | 0.38 | 0.87 |
| 171 | 10.62 | F 92% | 0.56 | 0.27 | 0.80 | 0.54 |
| 172 | 10.84 | F 91% | 0.46 | 0.30 | 0.88 | 0.55 |
| 173 | 11.28 | F 96% | 0.22 | 0.44 | 0.81 | 0.49 |
| 174 | 11.74 | F 92% | 0.83 | 0.29 | 0.87 | 0.66 |
| 175 | 11.79 | F 91% | 0.94 | 0.25 | 0.94 | 0.71 |
| 176 | 12.30 | F 96% | 1.13 | 0.17 | 0.66 | 0.65 |
| 177 | 12.37 | F 97% | 1.09 | 0.16 | 0.68 | 0.64 |
| 178 | 12.61 | F 99% | 1.34 | 0.17 | 0.49 | 0.67 |
| 179 | 12.70 | F 99% | 1.51 | 0.23 | 0.42 | 0.72 |
| 180 | 12.83 | F 98% | 1.57 | 0.25 | 0.39 | 0.74 |

Over the whole mesh, with the branches numbered by frequency at each wave vector:

| Branch | Range (THz) | Mean γ | Its standard deviation | Heat capacity at 300 K (k) | Mostly |
| --- | --- | --- | --- | --- | --- |
| 1 | 0.16 to 0.77 | −1.20 | 1.14 | 0.999 | Te 57% |
| 2 | 0.22 to 0.96 | −0.41 | 0.92 | 0.999 | Te 60% |
| 3 | 0.39 to 0.99 | −0.38 | 0.85 | 0.998 | Te 60% |
| 4 | 0.70 to 1.05 | −1.08 | 1.05 | 0.998 | Te 55% |
| 5 | 0.74 to 1.11 | −1.38 | 1.33 | 0.998 | Te 54% |
| 6 | 0.88 to 1.20 | −1.13 | 1.20 | 0.998 | Te 55% |
| 7 | 0.97 to 1.23 | −0.52 | 0.59 | 0.997 | Te 58% |
| 8 | 1.00 to 1.27 | −0.54 | 0.49 | 0.997 | Te 56% |
| 9 | 1.05 to 1.28 | −0.41 | 0.44 | 0.997 | Te 56% |
| 10 | 1.08 to 1.33 | −0.42 | 0.39 | 0.997 | Te 56% |
| 11 | 1.14 to 1.35 | −0.35 | 0.35 | 0.997 | Te 56% |
| 12 | 1.21 to 1.38 | −0.24 | 0.33 | 0.996 | Te 56% |
| 13 | 1.25 to 1.41 | −0.29 | 0.34 | 0.996 | Te 55% |
| 14 | 1.29 to 1.46 | −0.22 | 0.34 | 0.996 | Te 53% |
| 15 | 1.32 to 1.47 | −0.21 | 0.33 | 0.996 | Te 54% |
| 16 | 1.37 to 1.51 | −0.13 | 0.28 | 0.996 | Te 53% |
| 17 | 1.43 to 1.54 | −0.09 | 0.31 | 0.995 | Te 53% |
| 18 | 1.48 to 1.59 | −0.09 | 0.30 | 0.995 | Te 51% |
| 19 | 1.51 to 1.62 | −0.13 | 0.21 | 0.995 | Te 50% |
| 20 | 1.58 to 1.66 | −0.10 | 0.24 | 0.994 | Te 50% |
| 21 | 1.61 to 1.69 | −0.08 | 0.21 | 0.994 | Te 48% |
| 22 | 1.64 to 1.74 | −0.08 | 0.19 | 0.994 | Te 48% |
| 23 | 1.68 to 1.77 | −0.04 | 0.22 | 0.994 | Te 47% |
| 24 | 1.72 to 1.79 | −0.04 | 0.22 | 0.993 | Te 46% |
| 25 | 1.76 to 1.83 | −0.03 | 0.19 | 0.993 | Te 46% |
| 26 | 1.79 to 1.87 | −0.02 | 0.24 | 0.993 | Te 45% |
| 27 | 1.83 to 1.90 | −0.02 | 0.22 | 0.993 | Te 44% |
| 28 | 1.85 to 1.95 | −0.02 | 0.22 | 0.992 | Te 44% |
| 29 | 1.90 to 1.97 | 0.07 | 0.19 | 0.992 | Te 44% |
| 30 | 1.92 to 2.01 | 0.14 | 0.21 | 0.992 | Te 43% |
| 31 | 1.96 to 2.09 | 0.19 | 0.20 | 0.991 | Te 44% |
| 32 | 2.01 to 2.18 | 0.26 | 0.27 | 0.991 | Te 46% |
| 33 | 2.06 to 2.20 | 0.36 | 0.26 | 0.990 | Te 49% |
| 34 | 2.09 to 2.29 | 0.34 | 0.32 | 0.990 | Te 50% |
| 35 | 2.13 to 2.34 | 0.44 | 0.29 | 0.990 | Te 49% |
| 36 | 2.17 to 2.42 | 0.54 | 0.27 | 0.989 | Te 47% |
| 37 | 2.25 to 2.46 | 0.63 | 0.29 | 0.988 | Te 48% |
| 38 | 2.30 to 2.53 | 0.61 | 0.25 | 0.988 | Te 54% |
| 39 | 2.40 to 2.62 | 0.62 | 0.29 | 0.987 | Te 52% |
| 40 | 2.47 to 2.69 | 0.84 | 0.20 | 0.986 | Te 41% |
| 41 | 2.55 to 2.76 | 0.74 | 0.18 | 0.985 | Te 46% |
| 42 | 2.59 to 2.80 | 0.71 | 0.20 | 0.985 | Te 45% |
| 43 | 2.68 to 2.86 | 0.76 | 0.15 | 0.984 | Te 43% |
| 44 | 2.75 to 2.91 | 0.81 | 0.23 | 0.983 | Te 37% |
| 45 | 2.82 to 2.98 | 0.76 | 0.20 | 0.982 | Te 36% |
| 46 | 2.89 to 3.02 | 0.73 | 0.18 | 0.981 | Te 36% |
| 47 | 2.96 to 3.09 | 0.54 | 0.26 | 0.981 | Te 43% |
| 48 | 3.02 to 3.14 | 0.71 | 0.22 | 0.980 | Te 36% |
| 49 | 3.08 to 3.19 | 0.76 | 0.20 | 0.979 | Te 42% |
| 50 | 3.14 to 3.24 | 0.72 | 0.21 | 0.979 | Te 42% |
| 51 | 3.16 to 3.36 | 0.85 | 0.13 | 0.978 | Te 37% |
| 52 | 3.21 to 3.38 | 0.85 | 0.11 | 0.977 | Te 36% |
| 53 | 3.27 to 3.41 | 0.87 | 0.12 | 0.976 | Te 44% |
| 54 | 3.34 to 3.46 | 0.84 | 0.11 | 0.976 | Te 45% |
| 55 | 3.39 to 3.49 | 0.90 | 0.09 | 0.975 | Te 45% |
| 56 | 3.44 to 3.55 | 0.94 | 0.11 | 0.974 | Te 46% |
| 57 | 3.48 to 3.59 | 0.96 | 0.14 | 0.974 | Te 42% |
| 58 | 3.53 to 3.65 | 0.93 | 0.19 | 0.973 | Te 42% |
| 59 | 3.56 to 3.68 | 1.02 | 0.14 | 0.972 | Te 55% |
| 60 | 3.62 to 3.72 | 0.99 | 0.13 | 0.972 | Te 51% |
| 61 | 3.67 to 3.77 | 1.02 | 0.14 | 0.971 | Te 47% |
| 62 | 3.70 to 3.81 | 1.06 | 0.12 | 0.970 | Te 48% |
| 63 | 3.75 to 3.87 | 1.08 | 0.15 | 0.970 | Te 47% |
| 64 | 3.79 to 3.89 | 1.11 | 0.11 | 0.969 | Te 55% |
| 65 | 3.84 to 3.94 | 1.06 | 0.10 | 0.968 | Te 52% |
| 66 | 3.90 to 4.01 | 1.04 | 0.13 | 0.968 | Te 43% |
| 67 | 3.93 to 4.09 | 1.01 | 0.06 | 0.967 | Te 47% |
| 68 | 4.00 to 4.14 | 0.99 | 0.08 | 0.965 | Te 33% |
| 69 | 4.08 to 4.17 | 1.03 | 0.08 | 0.964 | Te 41% |
| 70 | 4.12 to 4.23 | 1.05 | 0.08 | 0.964 | Te 42% |
| 71 | 4.17 to 4.28 | 1.13 | 0.10 | 0.963 | Te 40% |
| 72 | 4.23 to 4.36 | 1.11 | 0.15 | 0.962 | Te 42% |
| 73 | 4.29 to 4.41 | 1.15 | 0.09 | 0.961 | Te 45% |
| 74 | 4.35 to 4.46 | 1.11 | 0.14 | 0.960 | Te 46% |
| 75 | 4.38 to 4.51 | 0.92 | 0.12 | 0.959 | Te 40% |
| 76 | 4.44 to 4.53 | 1.02 | 0.15 | 0.958 | Te 43% |
| 77 | 4.48 to 4.66 | 1.06 | 0.11 | 0.957 | Te 30% |
| 78 | 4.53 to 4.71 | 1.08 | 0.19 | 0.956 | F 31% |
| 79 | 4.61 to 4.77 | 1.24 | 0.15 | 0.955 | Zn 37% |
| 80 | 4.67 to 4.85 | 0.93 | 0.18 | 0.953 | F 46% |
| 81 | 4.75 to 4.88 | 1.04 | 0.16 | 0.952 | F 35% |
| 82 | 4.78 to 4.92 | 1.06 | 0.14 | 0.951 | Zn 33% |
| 83 | 4.89 to 4.95 | 1.06 | 0.09 | 0.950 | Zn 43% |
| 84 | 4.93 to 5.12 | 0.99 | 0.15 | 0.948 | F 41% |
| 85 | 4.97 to 5.16 | 1.08 | 0.15 | 0.946 | F 35% |
| 86 | 5.14 to 5.24 | 1.12 | 0.12 | 0.945 | Zn 40% |
| 87 | 5.19 to 5.29 | 1.02 | 0.16 | 0.943 | Zn 34% |
| 88 | 5.27 to 5.33 | 1.06 | 0.13 | 0.942 | Zn 36% |
| 89 | 5.30 to 5.38 | 1.09 | 0.19 | 0.941 | Zn 37% |
| 90 | 5.36 to 5.42 | 1.12 | 0.14 | 0.941 | Te 39% |
| 91 | 5.39 to 5.49 | 1.05 | 0.12 | 0.940 | Te 47% |
| 92 | 5.41 to 5.51 | 1.00 | 0.17 | 0.939 | Te 42% |
| 93 | 5.46 to 5.53 | 1.13 | 0.13 | 0.938 | Te 38% |
| 94 | 5.47 to 5.60 | 1.13 | 0.18 | 0.937 | Zn 34% |
| 95 | 5.53 to 5.63 | 1.23 | 0.19 | 0.936 | F 32% |
| 96 | 5.59 to 5.64 | 1.21 | 0.13 | 0.935 | Zn 43% |
| 97 | 5.61 to 5.69 | 1.28 | 0.17 | 0.935 | Zn 38% |
| 98 | 5.64 to 5.71 | 1.28 | 0.12 | 0.934 | Zn 43% |
| 99 | 5.67 to 5.73 | 1.31 | 0.09 | 0.933 | Zn 47% |
| 100 | 5.71 to 5.76 | 1.32 | 0.11 | 0.933 | Zn 43% |
| 101 | 5.73 to 5.80 | 1.23 | 0.11 | 0.932 | Zn 48% |
| 102 | 5.76 to 5.83 | 1.33 | 0.12 | 0.931 | Zn 45% |
| 103 | 5.78 to 5.87 | 1.32 | 0.12 | 0.931 | Zn 42% |
| 104 | 5.81 to 5.89 | 1.32 | 0.12 | 0.930 | Zn 40% |
| 105 | 5.85 to 5.92 | 1.36 | 0.15 | 0.929 | Zn 37% |
| 106 | 5.88 to 5.96 | 1.34 | 0.16 | 0.928 | Zn 43% |
| 107 | 5.92 to 5.99 | 1.27 | 0.09 | 0.928 | Zn 49% |
| 108 | 5.95 to 6.02 | 1.40 | 0.16 | 0.927 | Zn 44% |
| 109 | 6.00 to 6.05 | 1.43 | 0.11 | 0.926 | Zn 48% |
| 110 | 6.02 to 6.10 | 1.40 | 0.10 | 0.925 | Zn 49% |
| 111 | 6.08 to 6.14 | 1.27 | 0.14 | 0.924 | Zn 50% |
| 112 | 6.12 to 6.22 | 1.60 | 0.22 | 0.923 | F 53% |
| 113 | 6.20 to 6.24 | 1.40 | 0.07 | 0.922 | Zn 46% |
| 114 | 6.22 to 6.28 | 1.46 | 0.12 | 0.921 | F 40% |
| 115 | 6.27 to 6.32 | 1.31 | 0.21 | 0.920 | Zn 40% |
| 116 | 6.31 to 6.34 | 1.45 | 0.10 | 0.919 | Zn 40% |
| 117 | 6.33 to 6.38 | 1.46 | 0.11 | 0.918 | Zn 39% |
| 118 | 6.37 to 6.42 | 1.30 | 0.11 | 0.917 | Zn 41% |
| 119 | 6.39 to 6.44 | 1.25 | 0.15 | 0.917 | Zn 40% |
| 120 | 6.43 to 6.49 | 1.36 | 0.17 | 0.916 | Zn 36% |
| 121 | 6.46 to 6.56 | 1.40 | 0.19 | 0.915 | F 41% |
| 122 | 6.50 to 6.63 | 1.48 | 0.12 | 0.913 | F 46% |
| 123 | 6.60 to 6.67 | 1.50 | 0.10 | 0.911 | F 46% |
| 124 | 6.63 to 6.76 | 1.69 | 0.09 | 0.909 | F 67% |
| 125 | 6.70 to 6.81 | 1.70 | 0.17 | 0.908 | F 78% |
| 126 | 6.76 to 6.89 | 1.69 | 0.10 | 0.906 | F 80% |
| 127 | 6.82 to 6.93 | 1.73 | 0.14 | 0.905 | F 82% |
| 128 | 6.93 to 7.02 | 1.70 | 0.18 | 0.903 | F 83% |
| 129 | 7.00 to 7.08 | 1.41 | 0.13 | 0.901 | F 77% |
| 130 | 7.05 to 7.15 | 1.30 | 0.15 | 0.899 | F 75% |
| 131 | 7.07 to 7.24 | 1.33 | 0.13 | 0.897 | F 81% |
| 132 | 7.24 to 7.33 | 1.30 | 0.12 | 0.894 | F 81% |
| 133 | 7.30 to 7.43 | 1.27 | 0.13 | 0.892 | F 84% |
| 134 | 7.37 to 7.51 | 1.22 | 0.10 | 0.890 | F 86% |
| 135 | 7.45 to 7.57 | 1.20 | 0.13 | 0.888 | F 87% |
| 136 | 7.54 to 7.62 | 1.24 | 0.10 | 0.886 | F 89% |
| 137 | 7.60 to 7.69 | 1.23 | 0.12 | 0.884 | F 87% |
| 138 | 7.64 to 7.83 | 1.22 | 0.09 | 0.882 | F 88% |
| 139 | 7.73 to 7.93 | 1.18 | 0.10 | 0.880 | F 91% |
| 140 | 7.75 to 7.98 | 1.22 | 0.10 | 0.878 | F 91% |
| 141 | 7.81 to 8.06 | 1.20 | 0.07 | 0.876 | F 91% |
| 142 | 7.90 to 8.15 | 1.13 | 0.10 | 0.874 | F 91% |
| 143 | 7.93 to 8.23 | 1.13 | 0.09 | 0.872 | F 91% |
| 144 | 7.98 to 8.31 | 1.13 | 0.08 | 0.870 | F 91% |
| 145 | 8.04 to 8.39 | 1.09 | 0.06 | 0.868 | F 89% |
| 146 | 8.17 to 8.44 | 1.06 | 0.06 | 0.865 | F 90% |
| 147 | 8.32 to 8.47 | 1.08 | 0.07 | 0.862 | F 93% |
| 148 | 8.38 to 8.53 | 1.04 | 0.06 | 0.860 | F 94% |
| 149 | 8.52 to 8.58 | 0.97 | 0.05 | 0.858 | F 93% |
| 150 | 8.58 to 8.68 | 0.97 | 0.05 | 0.855 | F 92% |
| 151 | 8.62 to 8.85 | 0.94 | 0.06 | 0.852 | F 96% |
| 152 | 8.68 to 8.96 | 0.94 | 0.08 | 0.849 | F 96% |
| 153 | 8.74 to 9.00 | 0.88 | 0.15 | 0.847 | F 96% |
| 154 | 8.80 to 9.10 | 0.86 | 0.18 | 0.844 | F 96% |
| 155 | 8.89 to 9.16 | 0.82 | 0.08 | 0.841 | F 96% |
| 156 | 8.99 to 9.26 | 0.83 | 0.08 | 0.839 | F 96% |
| 157 | 9.16 to 9.36 | 0.78 | 0.05 | 0.836 | F 96% |
| 158 | 9.21 to 9.48 | 0.82 | 0.11 | 0.833 | F 97% |
| 159 | 9.25 to 9.56 | 0.85 | 0.10 | 0.831 | F 96% |
| 160 | 9.34 to 9.62 | 0.87 | 0.06 | 0.828 | F 96% |
| 161 | 9.47 to 9.75 | 0.87 | 0.05 | 0.824 | F 95% |
| 162 | 9.54 to 9.82 | 0.86 | 0.04 | 0.821 | F 96% |
| 163 | 9.61 to 9.87 | 0.85 | 0.04 | 0.820 | F 96% |
| 164 | 9.69 to 9.99 | 0.85 | 0.04 | 0.816 | F 96% |
| 165 | 9.80 to 10.11 | 0.80 | 0.08 | 0.813 | F 96% |
| 166 | 9.90 to 10.16 | 0.86 | 0.05 | 0.810 | F 94% |
| 167 | 10.06 to 10.27 | 0.81 | 0.07 | 0.806 | F 95% |
| 168 | 10.18 to 10.36 | 0.80 | 0.11 | 0.803 | F 95% |
| 169 | 10.39 to 10.46 | 0.68 | 0.09 | 0.797 | F 92% |
| 170 | 10.46 to 10.59 | 0.67 | 0.08 | 0.794 | F 92% |
| 171 | 10.56 to 10.68 | 0.63 | 0.04 | 0.791 | F 92% |
| 172 | 10.69 to 11.08 | 0.63 | 0.03 | 0.785 | F 89% |
| 173 | 11.21 to 11.92 | 0.60 | 0.08 | 0.758 | F 95% |
| 174 | 11.34 to 11.96 | 0.69 | 0.04 | 0.752 | F 93% |
| 175 | 11.84 to 12.07 | 0.69 | 0.03 | 0.744 | F 93% |
| 176 | 12.01 to 12.30 | 0.64 | 0.01 | 0.736 | F 95% |
| 177 | 12.14 to 12.41 | 0.64 | 0.01 | 0.733 | F 97% |
| 178 | 12.27 to 12.62 | 0.67 | 0.01 | 0.726 | F 97% |
| 179 | 12.52 to 12.76 | 0.72 | 0.01 | 0.719 | F 96% |
| 180 | 12.61 to 12.98 | 0.75 | 0.01 | 0.714 | F 96% |

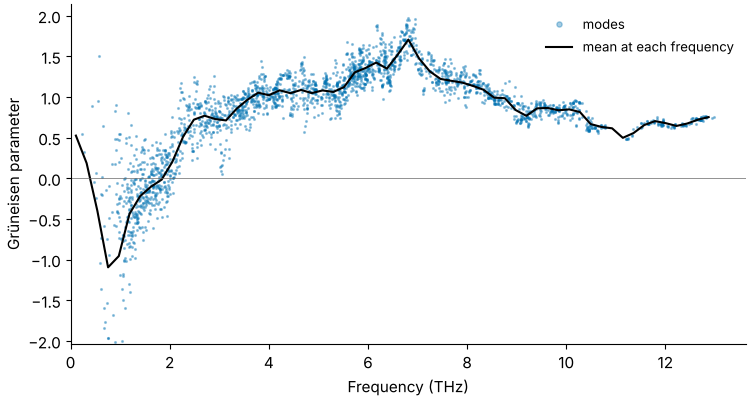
The volume Grüneisen parameters of 2,500 modes of S5 picked at random from the mesh, of which 19 lie outside the plot. A positive one softens as the crystal swells. Modes with a negative one hold 13.1% of the heat capacity at 300 K.

#### Expansion to first order

Warming at a fixed cell builds up a thermal pressure, positive in compression, whose slope with temperature is Σ c·γᵢ/V over the modes, where c is a mode's heat capacity. Letting the cell yield turns that into α = S·Σ c·γ/V. At 300 K, Cv = 2.7741 k per atom and V = 21.719 Å³ per atom, so Cv/V = 1.7635 MPa/K.

| Direction | γ, weighted by heat capacity | Thermal pressure's slope (MPa/K) | α (10⁻⁶/K) |
| --- | --- | --- | --- |
| xx | 0.934 | 1.647 | 10.75 |
| yy | 0.608 | 1.073 | 13.13 |
| zz | 0.828 | 1.460 | 8.44 |
| yz | 0.085 | 0.150 | −10.63 |
| xz | −0.036 | −0.063 | 2.76 |
| xy | −0.049 | −0.086 | −10.64 |

The first three add up to a volume coefficient of 32.3×10⁻⁶/K, and the shears are engineering strains. The tensor's principal values are 4.3, 8.4, 19.7×10⁻⁶/K. Zero-point motion alone swells the static cell by 0.48% in volume. The heat capacity at constant pressure adds T·V·α·C·α, which is 0.0204 k per atom at 300 K.

| T (K) | γ = αBV/Cv | α along a (10⁻⁶/K) | along b | along c | α volume | Volume over the static one (%) | Cp (J/(K mol of atoms)) |
| --- | --- | --- | --- | --- | --- | --- | --- |
| 30 | 0.380 | −0.05 | 3.74 | −2.84 | 3.10 | 0.478 | 3.944 |
| 40 | 0.461 | 0.53 | 5.21 | −2.91 | 5.51 | 0.482 | 5.783 |
| 50 | 0.524 | 1.31 | 6.49 | −2.53 | 8.22 | 0.489 | 7.588 |
| 75 | 0.614 | 3.51 | 8.86 | −0.83 | 14.82 | 0.518 | 11.696 |
| 100 | 0.650 | 5.45 | 10.34 | 0.86 | 20.02 | 0.562 | 14.928 |
| 125 | 0.665 | 6.95 | 11.27 | 2.15 | 23.73 | 0.617 | 17.310 |
| 150 | 0.672 | 8.05 | 11.86 | 3.09 | 26.34 | 0.680 | 19.036 |
| 200 | 0.677 | 9.47 | 12.53 | 4.25 | 29.54 | 0.820 | 21.225 |
| 250 | 0.678 | 10.27 | 12.88 | 4.89 | 31.29 | 0.973 | 22.470 |
| 300 | 0.678 | 10.75 | 13.07 | 5.27 | 32.33 | 1.132 | 23.235 |
| 350 | 0.679 | 11.06 | 13.20 | 5.51 | 32.99 | 1.295 | 23.738 |
| 400 | 0.679 | 11.27 | 13.28 | 5.68 | 33.43 | 1.462 | 24.088 |
| 450 | 0.679 | 11.42 | 13.33 | 5.79 | 33.74 | 1.630 | 24.346 |
| 500 | 0.679 | 11.53 | 13.37 | 5.87 | 33.96 | 1.799 | 24.543 |
| 600 | 0.679 | 11.68 | 13.42 | 5.98 | 34.26 | 2.140 | 24.827 |
| 700 | 0.679 | 11.76 | 13.46 | 6.05 | 34.45 | 2.484 | 25.028 |
| 800 | 0.679 | 11.82 | 13.48 | 6.09 | 34.56 | 2.829 | 25.184 |
| 900 | 0.679 | 11.86 | 13.49 | 6.13 | 34.65 | 3.175 | 25.312 |
| 1000 | 0.679 | 11.89 | 13.50 | 6.15 | 34.71 | 3.522 | 25.423 |

Under 30 K the mesh is too coarse for the few modes that count.

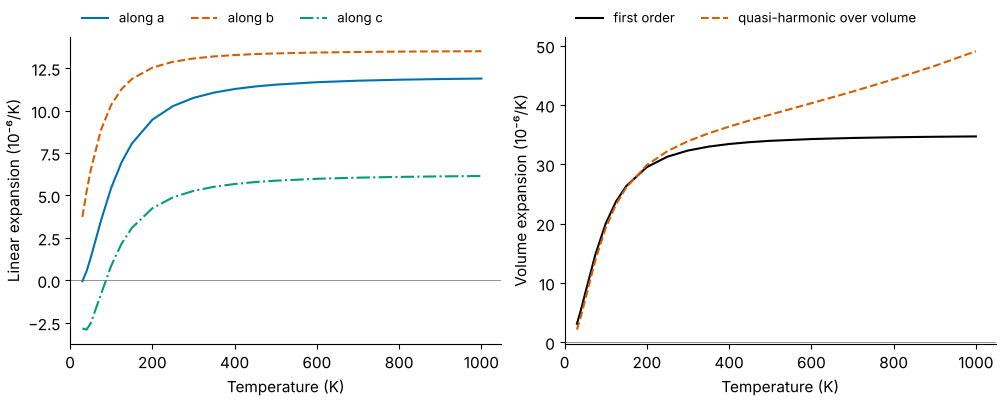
The coefficients of thermal expansion of S5, along the conventional cell's axes to first order (left) and of its volume (right). The quasi-harmonic curve ends where its least free energy leaves the volumes in the fit, or at 1,000 K.

#### The quasi-harmonic approximation over volume

At each of these volumes the cell's shape and the atoms were relaxed in the static potential, and the phonons were calculated again. Energies are in meV per atom, the static one being measured from the static minimum.

| Change (%) | Volume (Å³/atom) | Static energy | Static pressure (GPa) | Lowest mode (THz) | Mean (THz) | Phonons' free energy at 0 K | 300 K | 600 K | 900 K | In the fit |
| --- | --- | --- | --- | --- | --- | --- | --- | --- | --- | --- |
| −3.5 | 20.958 | 3.28 | 1.419 | 0.16 | 5.572 | 34.56 | −21.18 | −154.82 | −327.96 | yes |
| −2.0 | 21.284 | 1.04 | 0.784 | 0.16 | 5.514 | 34.21 | −21.95 | −156.25 | −330.08 | yes |
| −1.0 | 21.501 | 0.26 | 0.382 | 0.16 | 5.476 | 33.97 | −22.47 | −157.23 | −331.53 | yes |
| 0.0 | 21.719 | 0.00 | 0.000 | 0.16 | 5.437 | 33.73 | −23.03 | −158.29 | −333.10 | yes |
| 1.0 | 21.936 | 0.25 | −0.358 | 0.16 | 5.399 | 33.49 | −23.59 | −159.35 | −334.67 | yes |
| 2.0 | 22.153 | 0.96 | −0.695 | 0.15 | 5.364 | 33.27 | −24.06 | −160.22 | −335.96 | yes |
| 3.5 | 22.479 | 2.86 | −1.163 | 0.15 | 5.308 | 32.93 | −24.92 | −161.85 | −338.39 | yes |
| 5.0 | 22.805 | 5.65 | −1.577 | 0.15 | 5.255 | 32.60 | −25.80 | −163.55 | −340.91 | yes |
| 7.0 | 23.239 | 10.58 | −2.043 | 0.14 | 5.188 | 32.18 | −26.98 | −165.80 | −344.26 | yes |
| 9.5 | 23.782 | 16.89 | −2.035 | 0.11 | 5.184 | 32.16 | −27.57 | −167.00 | −346.06 | no |

Modes that are imaginary or under 0.1 THz are left out of the sums, and take their entropy with them. So the fit uses the longest run of volumes round the static one in which a real lowest mode keeps a third of its frequency, the share that is left out changes by under 0.05%, the cell relaxed, and the results lie on smooth curves.

The static energy is fitted by a third-order Birch–Murnaghan curve, which gives the calculated pressures within 0.03 GPa, and the phonons' free energy by a parabola, which misses it at 300 K by at most 0.044 meV per atom. Their sum F is least at the equilibrium volume. There B = V·∂²F/∂V², α = (∂s/∂V)/B with s the entropy, and Cp = Cv + T·V·B·α².

| T (K) | Volume (Å³/atom) | B (GPa) | α volume (10⁻⁶/K) | The same to first order | Cp (J/(K mol of atoms)) |
| --- | --- | --- | --- | --- | --- |
| 0 | 21.8188 | 36.1 | 0.0 | 0.0 | 0.000 |
| 50 | 21.8211 | 36.0 | 7.2 | 8.2 | 7.615 |
| 75 | 21.8268 | 35.9 | 13.9 | 14.8 | 11.736 |
| 100 | 21.8359 | 35.7 | 19.3 | 20.0 | 14.970 |
| 125 | 21.8473 | 35.5 | 23.2 | 23.7 | 17.349 |
| 150 | 21.8610 | 35.3 | 26.1 | 26.3 | 19.070 |
| 200 | 21.8918 | 34.9 | 29.9 | 29.5 | 21.250 |
| 250 | 21.9260 | 34.4 | 32.2 | 31.3 | 22.487 |
| 300 | 21.9625 | 33.9 | 33.9 | 32.3 | 23.246 |
| 350 | 22.0001 | 33.4 | 35.2 | 33.0 | 23.746 |
| 400 | 22.0394 | 33.0 | 36.4 | 33.4 | 24.096 |
| 450 | 22.0805 | 32.5 | 37.4 | 33.7 | 24.356 |
| 500 | 22.1221 | 32.0 | 38.4 | 34.0 | 24.557 |
| 600 | 22.2093 | 31.0 | 40.3 | 34.3 | 24.858 |
| 700 | 22.3011 | 29.9 | 42.3 | 34.4 | 25.087 |
| 800 | 22.3980 | 28.9 | 44.3 | 34.6 | 25.281 |
| 900 | 22.5001 | 27.8 | 46.6 | 34.6 | 25.463 |
| 1000 | 22.6078 | 26.7 | 49.1 | 34.7 | 25.644 |

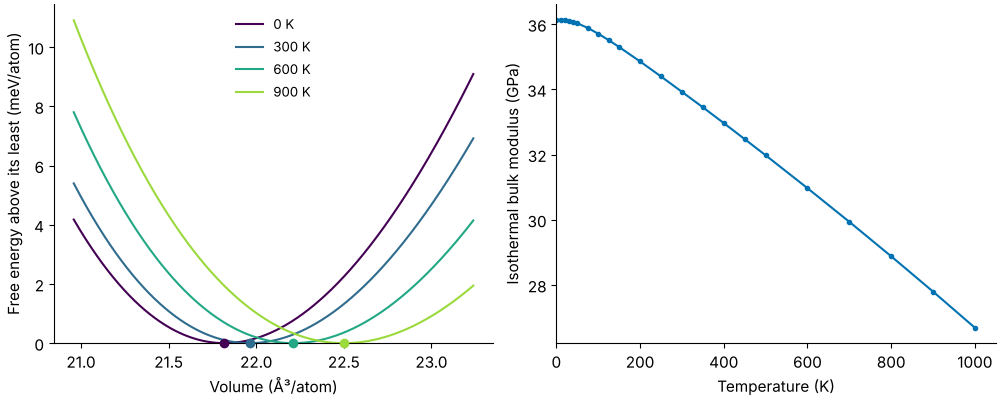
The fitted quasi-harmonic free energy of S5 against volume, each curve measured from its own lowest value, with a dot on each minimum that lies inside the range (left). The bulk modulus is the curvature at the minimum (right).

#### Error bars

The first-order calculation was repeated with a supercell of 840 atoms, a mesh of 6×4×4 and strains of ±1.0%. Its lowest mode is 0.24 THz. At 300 K the two runs give the following.

| Run | α along a (10⁻⁶/K) | along b | along c | α volume | γ = αBV/Cv | Static B (GPa) | Cp (J/(K mol of atoms)) | Entropy (J/(K mol of atoms)) |
| --- | --- | --- | --- | --- | --- | --- | --- | --- |
| Main | 10.75 | 13.07 | 5.27 | 32.33 | 0.68 | 37.01 | 23.23 | 34.35 |
| Repeated | 10.66 | 12.30 | 6.73 | 31.85 | 0.67 | 36.95 | 23.24 | 34.35 |

The fit over volume was repeated without an outer volume.

| Fit | B (GPa) | α volume (10⁻⁶/K) |
| --- | --- | --- |
| All volumes | 33.92 | 33.91 |
| Without the smallest | 34.14 | 33.58 |
| Without the largest | 34.16 | 33.59 |

| Value | Source | Arithmetic | Change |
| --- | --- | --- | --- |
| Volume expansion, first order (10⁻⁶/K) | supercell, mesh and strain | 31.85 − 32.33 | −0.48 |
| Volume expansion, first order (10⁻⁶/K) | the two theories | 33.91 − 32.33 | 1.58 |
| Volume expansion, quasi-harmonic over volume (10⁻⁶/K) | the two theories | 32.33 − 33.91 | −1.58 |
| Volume expansion, quasi-harmonic over volume (10⁻⁶/K) | the fit's range | 33.58 − 33.91 | −0.33 |
| Grüneisen parameter, αBV/Cv | supercell, mesh and strain | 0.67 − 0.68 | −0.01 |
| Grüneisen parameter, αBV/Cv | the two theories | 1.58 × 0.0210, which is BV/Cv in 10⁶ K | 0.03 |
| Cp (J/(K mol of atoms)) | supercell, mesh and strain | 23.24 − 23.23 | 0.01 |
| Cp (J/(K mol of atoms)) | the expansion's bar | 2 × 1.65/32.33 × 0.17, which is Cp − Cv | 0.02 |
| Vibrational entropy (J/(K mol of atoms)) | supercell, mesh and strain | 34.35 − 34.35 | 0.00 |
| Static bulk modulus (GPa) | supercell, mesh and strain | 36.95 − 37.01 | −0.06 |
| Bulk modulus, quasi-harmonic over volume (GPa) | the fit's range | 34.16 − 33.92 | 0.24 |

A value's bar is the root of the sum of the squares of its changes, and at least one in the last place that is printed.

### The polymorph's values

| At 300 K | Value | Error bar | The bar covers |
| --- | --- | --- | --- |
| Volume expansion, first order (10⁻⁶/K) | 32.3 | ±1.7 | supercell, mesh and strain; the two theories |
| Volume expansion, quasi-harmonic over volume (10⁻⁶/K) | 33.9 | ±1.6 | the two theories; the fit's range |
| Grüneisen parameter, αBV/Cv | 0.68 | ±0.03 | supercell, mesh and strain; the two theories |
| Cp (J/(K mol of atoms)) | 23.23 | ±0.02 | supercell, mesh and strain; the expansion's bar |
| Vibrational entropy (J/(K mol of atoms)) | 34.35 | ±0.01 | supercell, mesh and strain |
| Static bulk modulus (GPa) | 37.0 | ±0.1 | supercell, mesh and strain |
| Bulk modulus, quasi-harmonic over volume (GPa) | 33.9 | ±0.2 | the fit's range |
| Cp (J/(g K)) | 0.317 | ±0.001 | supercell, mesh and strain; the expansion's bar |
| Debye temperature of the hot limit, from the mean square frequency (K) | 386 | not calculated | nothing |

The linear expansion of S5 at 300 K, to first order and in 10⁻⁶/K, is:

| Run | Along a | Along b | Along c | Least principal value | Middle | Greatest |
| --- | --- | --- | --- | --- | --- | --- |
| Main | 10.8 | 13.1 | 5.3 | 4.3 | 8.4 | 19.7 |
| Repeated with other settings | 10.7 | 12.3 | 6.7 | 5.5 | 8.1 | 18.2 |

As a test, six supercells were drawn from the harmonic phonons' own distribution of displacements, with zero-point motion. This is the rms force that the harmonic constants miss in them, as a share of the whole, at the first of 100, 300 and 600 K where it passes 40%. The test's supercell is smaller than the phonons', and has harmonic constants of its own. A large share need not shift an element's mean frequency much.

| T (K) | All atoms of S5 | F | Zn | Te | Ce |
| --- | --- | --- | --- | --- | --- |
| 600 | 49% | 39% | 64% | 54% | 39% |

No bar covers anharmonicity beyond the quasi-harmonic level or the functional's error. The potential has no spins, so magnetic order, its heat capacity and its coupling to the lattice are left out. In S5 49% of the rms force at 600 K isn't harmonic, so its values at that temperature and above are rough. No separate long-range electric term is added to the phonons, so the splitting of longitudinal from transverse optical modes is missing at Γ and rough near it. Values above room temperature assume that the phase survives.

## Thermal conductivity of the lattice of polymorph S5

The phonons here are calculated in the learned interatomic potential that was used for the structure search.

Phonons carry heat in two ways. Each mode travels as a particle until it is scattered, which gives κ = Σ c·v·v·τ/V from its heat capacity c, group velocity v and lifetime τ. Where branches lie closer together than their widths, heat also passes between them like a wave. That second part, the coherence, comes from the terms of the Green–Kubo formula that join two different branches at one wave vector, each weighted by a Lorentzian of their difference in frequency with the sum of their widths. It is negligible in simple crystals, but its share grows with temperature, and it can dominate in large or soft cells. Both need the modes' widths, and so the cubic part of the energy.

### Polymorph S5

The structure (60 atoms in the primitive cell) is at rest in the potential, and its harmonic constants come from a supercell of 1980 atoms.

#### How anharmonic it is

Six supercells were drawn at each temperature from the harmonic phonons' own distribution of displacements, with zero-point motion and without modes under 0.3 THz. The measure is the rms of the force that the harmonic constants miss, over the rms of the whole force. The test's supercell is smaller than the phonons', and has harmonic constants of its own. Perturbation theory is taken here to be rough where that passes 0.4.

| T (K) | All atoms | F | Zn | Te | Ce |
| --- | --- | --- | --- | --- | --- |
| 100 | 0.193 | 0.196 | 0.214 | 0.154 | 0.204 |
| 300 | 0.275 | 0.268 | 0.333 | 0.261 | 0.261 |
| 600 | 0.490 | 0.394 | 0.643 | 0.543 | 0.390 |

#### Third-order force constants

Each atom of the primitive cell was moved by ±0.03 Å along each axis, together with each atom within 6.23 Å of it, in a supercell of 120 atoms. That took 104,400 supercells. From the force F on a third atom, Φ = −[F(+,+) − F(+,−) − F(−,+) + F(−,−)]/(4h²), where h is the step. The constants were kept for the 72,912 ordered sets of three atoms, the first in the primitive cell, that all lie within that range of one another. They should not depend on the order of the three, and averaging over the orders changed them by 1.36%. They should also sum to zero over any one atom, since moving the whole crystal costs nothing. The cut-off breaks that rule slightly, and restoring it changed them by 1.42%.

#### Widths

A mode decays into two others, or merges with one, at a rate given by the golden rule, and its width is that rate over 2π. The sum runs over a mesh of 72 wave vectors, of which 38 are distinct, with tetrahedra for the conservation of energy. Natural isotopes add a width that doesn't depend on temperature. Widths here are full widths in THz, and a lifetime is τ = 1/(2π × width). These are the optical modes at Γ. The rule fails for a mode that is wider than its frequency, and overstates the isotopes' width in a flat branch. No separate long-range electric term is added to the phonons, so the splitting of longitudinal from transverse optical modes is missing at Γ and rough near it.

| Mode | THz | Width at 100 K | 300 K | 600 K | From isotopes | Lifetime at 300 K (ps) |
| --- | --- | --- | --- | --- | --- | --- |
| 4 | 0.72 | 0.0081 | 0.0267 | 0.0541 | 0.0000 | 5.95 |
| 5 | 0.78 | 0.0041 | 0.0137 | 0.0277 | 0.0000 | 11.6 |
| 6 | 0.85 | 0.0327 | 0.1043 | 0.2099 | 0.0001 | 1.52 |
| 7 | 0.97 | 0.0167 | 0.0544 | 0.1098 | 0.0002 | 2.92 |
| 8 | 0.98 | 0.0286 | 0.0922 | 0.1857 | 0.0002 | 1.72 |
| 9 | 1.12 | 0.0055 | 0.0190 | 0.0387 | 0.0002 | 8.28 |
| 10 | 1.15 | 0.0096 | 0.0318 | 0.0644 | 0.0001 | 4.98 |
| 11 | 1.15 | 0.0108 | 0.0357 | 0.0722 | 0.0002 | 4.43 |
| 12 | 1.23 | 0.0061 | 0.0216 | 0.0441 | 0.0002 | 7.30 |
| 13 | 1.27 | 0.0063 | 0.0223 | 0.0456 | 0.0002 | 7.06 |
| 14 | 1.27 | 0.0039 | 0.0143 | 0.0293 | 0.0004 | 10.8 |
| 15 | 1.32 | 0.0101 | 0.0343 | 0.0696 | 0.0005 | 4.57 |
| 16 | 1.37 | 0.0092 | 0.0314 | 0.0638 | 0.0006 | 4.97 |
| 17 | 1.44 | 0.0079 | 0.0272 | 0.0554 | 0.0004 | 5.75 |
| 18 | 1.50 | 0.0144 | 0.0482 | 0.0977 | 0.0007 | 3.25 |
| 19 | 1.56 | 0.0104 | 0.0372 | 0.0758 | 0.0006 | 4.21 |
| 20 | 1.63 | 0.0157 | 0.0506 | 0.1022 | 0.0003 | 3.13 |
| 21 | 1.67 | 0.0133 | 0.0464 | 0.0947 | 0.0003 | 3.41 |
| 22 | 1.75 | 0.0178 | 0.0584 | 0.1181 | 0.0002 | 2.72 |
| 23 | 1.76 | 0.0084 | 0.0306 | 0.0627 | 0.0007 | 5.09 |
| 24 | 1.78 | 0.0171 | 0.0568 | 0.1151 | 0.0003 | 2.79 |
| 25 | 1.83 | 0.0276 | 0.0901 | 0.1823 | 0.0004 | 1.76 |
| 26 | 1.88 | 0.0102 | 0.0395 | 0.0816 | 0.0003 | 4.01 |
| 27 | 1.91 | 0.0286 | 0.0924 | 0.1867 | 0.0006 | 1.71 |
| 28 | 1.95 | 0.0196 | 0.0667 | 0.1358 | 0.0004 | 2.37 |
| 29 | 1.98 | 0.0180 | 0.0666 | 0.1367 | 0.0006 | 2.37 |
| 30 | 2.00 | 0.0136 | 0.0561 | 0.1167 | 0.0002 | 2.83 |
| 31 | 2.02 | 0.0114 | 0.0411 | 0.0841 | 0.0002 | 3.86 |
| 32 | 2.04 | 0.0182 | 0.0617 | 0.1256 | 0.0007 | 2.55 |
| 33 | 2.08 | 0.0171 | 0.0589 | 0.1199 | 0.0012 | 2.65 |
| 34 | 2.09 | 0.0106 | 0.0489 | 0.1031 | 0.0001 | 3.25 |
| 35 | 2.14 | 0.0287 | 0.0922 | 0.1861 | 0.0004 | 1.72 |
| 36 | 2.18 | 0.0118 | 0.0431 | 0.0883 | 0.0004 | 3.66 |
| 37 | 2.25 | 0.0178 | 0.0599 | 0.1215 | 0.0005 | 2.63 |
| 38 | 2.39 | 0.0188 | 0.0626 | 0.1270 | 0.0007 | 2.51 |
| 39 | 2.43 | 0.0209 | 0.0667 | 0.1345 | 0.0020 | 2.32 |
| 40 | 2.54 | 0.0518 | 0.1651 | 0.3331 | 0.0006 | 0.961 |
| 41 | 2.59 | 0.0223 | 0.0764 | 0.1554 | 0.0010 | 2.06 |
| 42 | 2.71 | 0.0396 | 0.1288 | 0.2610 | 0.0005 | 1.23 |
| 43 | 2.76 | 0.0288 | 0.0987 | 0.2015 | 0.0013 | 1.59 |
| 44 | 2.80 | 0.0293 | 0.1003 | 0.2043 | 0.0014 | 1.57 |
| 45 | 2.88 | 0.0664 | 0.2159 | 0.4367 | 0.0025 | 0.729 |
| 46 | 2.95 | 0.0141 | 0.0656 | 0.1385 | 0.0003 | 2.41 |
| 47 | 3.05 | 0.0534 | 0.1818 | 0.3704 | 0.0015 | 0.868 |
| 48 | 3.09 | 0.0890 | 0.2799 | 0.5643 | 0.0021 | 0.564 |
| 49 | 3.19 | 0.0231 | 0.0800 | 0.1631 | 0.0030 | 1.92 |
| 50 | 3.25 | 0.0241 | 0.0867 | 0.1777 | 0.0011 | 1.81 |
| 51 | 3.27 | 0.0453 | 0.1470 | 0.2977 | 0.0020 | 1.07 |
| 52 | 3.32 | 0.0246 | 0.0871 | 0.1780 | 0.0025 | 1.78 |
| 53 | 3.38 | 0.0266 | 0.0881 | 0.1785 | 0.0032 | 1.74 |
| 54 | 3.45 | 0.0231 | 0.0789 | 0.1605 | 0.0033 | 1.94 |
| 55 | 3.47 | 0.0211 | 0.0906 | 0.1904 | 0.0006 | 1.75 |
| 56 | 3.48 | 0.0304 | 0.1111 | 0.2288 | 0.0013 | 1.42 |
| 57 | 3.50 | 0.0173 | 0.0753 | 0.1581 | 0.0004 | 2.10 |
| 58 | 3.62 | 0.0263 | 0.0864 | 0.1751 | 0.0044 | 1.75 |
| 59 | 3.66 | 0.0278 | 0.0929 | 0.1885 | 0.0053 | 1.62 |
| 60 | 3.69 | 0.0293 | 0.1072 | 0.2200 | 0.0024 | 1.45 |
| 61 | 3.73 | 0.0317 | 0.1196 | 0.2464 | 0.0022 | 1.31 |
| 62 | 3.76 | 0.0276 | 0.0974 | 0.1990 | 0.0030 | 1.59 |
| 63 | 3.78 | 0.0308 | 0.1094 | 0.2239 | 0.0037 | 1.41 |
| 64 | 3.89 | 0.0263 | 0.0863 | 0.1748 | 0.0047 | 1.75 |
| 65 | 3.91 | 0.0365 | 0.1231 | 0.2499 | 0.0092 | 1.20 |
| 66 | 3.95 | 0.0243 | 0.0878 | 0.1803 | 0.0010 | 1.79 |
| 67 | 3.97 | 0.0303 | 0.1147 | 0.2368 | 0.0011 | 1.37 |
| 68 | 4.06 | 0.0338 | 0.1240 | 0.2550 | 0.0015 | 1.27 |
| 69 | 4.09 | 0.0317 | 0.1368 | 0.2872 | 0.0001 | 1.16 |
| 70 | 4.16 | 0.0323 | 0.1288 | 0.2677 | 0.0008 | 1.23 |
| 71 | 4.17 | 0.0386 | 0.1333 | 0.2720 | 0.0032 | 1.17 |
| 72 | 4.22 | 0.0392 | 0.1329 | 0.2701 | 0.0015 | 1.18 |
| 73 | 4.28 | 0.0496 | 0.1641 | 0.3325 | 0.0011 | 0.963 |
| 74 | 4.41 | 0.0258 | 0.0867 | 0.1764 | 0.0012 | 1.81 |
| 75 | 4.44 | 0.0395 | 0.1285 | 0.2595 | 0.1011 | 0.693 |
| 76 | 4.46 | 0.0573 | 0.2034 | 0.4160 | 0.0035 | 0.769 |
| 77 | 4.48 | 0.0467 | 0.1599 | 0.3255 | 0.0047 | 0.967 |
| 78 | 4.58 | 0.0495 | 0.1785 | 0.3657 | 0.0047 | 0.869 |
| 79 | 4.64 | 0.0649 | 0.2176 | 0.4416 | 0.0191 | 0.673 |
| 80 | 4.73 | 0.0372 | 0.1453 | 0.3011 | 0.0004 | 1.09 |
| 81 | 4.77 | 0.0460 | 0.1451 | 0.2924 | 0.0142 | 0.999 |
| 82 | 4.87 | 0.0459 | 0.1736 | 0.3591 | 0.0011 | 0.911 |
| 83 | 4.92 | 0.0502 | 0.1620 | 0.3274 | 0.0129 | 0.910 |
| 84 | 4.99 | 0.0555 | 0.2076 | 0.4282 | 0.0006 | 0.764 |
| 85 | 5.03 | 0.0463 | 0.1711 | 0.3528 | 0.0015 | 0.922 |
| 86 | 5.15 | 0.0443 | 0.1389 | 0.2801 | 0.1230 | 0.608 |
| 87 | 5.22 | 0.0402 | 0.1210 | 0.2427 | 0.0116 | 1.20 |
| 88 | 5.31 | 0.0510 | 0.1540 | 0.3094 | 0.0553 | 0.760 |
| 89 | 5.34 | 0.0427 | 0.1345 | 0.2719 | 0.0156 | 1.06 |
| 90 | 5.39 | 0.0407 | 0.1451 | 0.2982 | 0.0074 | 1.04 |
| 91 | 5.41 | 0.0307 | 0.1096 | 0.2252 | 0.0186 | 1.24 |
| 92 | 5.47 | 0.0367 | 0.1225 | 0.2498 | 0.0071 | 1.23 |
| 93 | 5.52 | 0.0461 | 0.1702 | 0.3515 | 0.0073 | 0.897 |
| 94 | 5.54 | 0.0484 | 0.1564 | 0.3174 | 0.0177 | 0.914 |
| 95 | 5.59 | 0.0591 | 0.1942 | 0.3956 | 0.0140 | 0.764 |
| 96 | 5.63 | 0.0413 | 0.1206 | 0.2411 | 0.0341 | 1.03 |
| 97 | 5.66 | 0.0431 | 0.1248 | 0.2492 | 0.0750 | 0.797 |
| 98 | 5.68 | 0.0554 | 0.1851 | 0.3776 | 0.0209 | 0.773 |
| 99 | 5.70 | 0.0463 | 0.1335 | 0.2666 | 0.0120 | 1.09 |
| 100 | 5.75 | 0.0457 | 0.1617 | 0.3324 | 0.0049 | 0.955 |
| 101 | 5.76 | 0.0366 | 0.1127 | 0.2273 | 0.0122 | 1.27 |
| 102 | 5.80 | 0.0339 | 0.1133 | 0.2313 | 0.0540 | 0.951 |
| 103 | 5.83 | 0.0422 | 0.1534 | 0.3168 | 0.0110 | 0.968 |
| 104 | 5.85 | 0.0414 | 0.1322 | 0.2679 | 0.0110 | 1.11 |
| 105 | 5.89 | 0.0546 | 0.1947 | 0.4005 | 0.0045 | 0.799 |
| 106 | 5.91 | 0.0546 | 0.1713 | 0.3466 | 0.0095 | 0.880 |
| 107 | 5.94 | 0.0311 | 0.0928 | 0.1864 | 0.0756 | 0.945 |
| 108 | 5.99 | 0.0549 | 0.2076 | 0.4290 | 0.0040 | 0.752 |
| 109 | 6.01 | 0.0327 | 0.1005 | 0.2026 | 0.0341 | 1.18 |
| 110 | 6.01 | 0.0290 | 0.0909 | 0.1838 | 0.0507 | 1.12 |
| 111 | 6.11 | 0.0466 | 0.1322 | 0.2635 | 0.0932 | 0.706 |
| 112 | 6.19 | 0.0424 | 0.1413 | 0.2886 | 0.0082 | 1.06 |
| 113 | 6.23 | 0.0585 | 0.2090 | 0.4313 | 0.0074 | 0.736 |
| 114 | 6.27 | 0.0442 | 0.1486 | 0.3042 | 0.0072 | 1.02 |
| 115 | 6.30 | 0.0510 | 0.1674 | 0.3415 | 0.0219 | 0.841 |
| 116 | 6.32 | 0.0508 | 0.1821 | 0.3755 | 0.0266 | 0.762 |
| 117 | 6.34 | 0.0572 | 0.1672 | 0.3349 | 0.0211 | 0.845 |
| 118 | 6.39 | 0.0543 | 0.1766 | 0.3596 | 0.0521 | 0.696 |
| 119 | 6.42 | 0.0710 | 0.2343 | 0.4780 | 0.0473 | 0.565 |
| 120 | 6.45 | 0.0577 | 0.1856 | 0.3772 | 0.0187 | 0.779 |
| 121 | 6.47 | 0.0546 | 0.1811 | 0.3690 | 0.0057 | 0.852 |
| 122 | 6.51 | 0.0402 | 0.1267 | 0.2567 | 0.0518 | 0.892 |
| 123 | 6.59 | 0.0360 | 0.1209 | 0.2472 | 0.0341 | 1.03 |
| 124 | 6.64 | 0.0720 | 0.2463 | 0.5036 | 0.0082 | 0.625 |
| 125 | 6.69 | 0.0612 | 0.2184 | 0.4496 | 0.0024 | 0.721 |
| 126 | 6.75 | 0.0574 | 0.2042 | 0.4200 | 0.0010 | 0.776 |
| 127 | 6.84 | 0.0850 | 0.2750 | 0.5583 | 0.0003 | 0.578 |
| 128 | 6.93 | 0.0663 | 0.2200 | 0.4483 | 0.0000 | 0.723 |
| 129 | 7.01 | 0.0848 | 0.2744 | 0.5569 | 0.0001 | 0.580 |
| 130 | 7.06 | 0.1107 | 0.3417 | 0.6898 | 0.0000 | 0.466 |
| 131 | 7.06 | 0.0844 | 0.2725 | 0.5533 | 0.0000 | 0.584 |
| 132 | 7.26 | 0.0804 | 0.2591 | 0.5266 | 0.0000 | 0.614 |
| 133 | 7.29 | 0.0886 | 0.2755 | 0.5569 | 0.0001 | 0.577 |
| 134 | 7.43 | 0.0811 | 0.2465 | 0.4968 | 0.0001 | 0.645 |
| 135 | 7.53 | 0.0971 | 0.2903 | 0.5837 | 0.0001 | 0.548 |
| 136 | 7.55 | 0.0894 | 0.2702 | 0.5440 | 0.0000 | 0.589 |
| 137 | 7.62 | 0.0886 | 0.2638 | 0.5301 | 0.0000 | 0.603 |
| 138 | 7.67 | 0.0645 | 0.1935 | 0.3889 | 0.0000 | 0.822 |
| 139 | 7.76 | 0.0778 | 0.2322 | 0.4664 | 0.0000 | 0.686 |
| 140 | 7.96 | 0.0953 | 0.2680 | 0.5342 | 0.0000 | 0.594 |
| 141 | 8.07 | 0.0774 | 0.2293 | 0.4608 | 0.0000 | 0.694 |
| 142 | 8.12 | 0.0928 | 0.2762 | 0.5554 | 0.0000 | 0.576 |
| 143 | 8.17 | 0.0789 | 0.2332 | 0.4683 | 0.0000 | 0.683 |
| 144 | 8.26 | 0.0801 | 0.2167 | 0.4297 | 0.0000 | 0.734 |
| 145 | 8.36 | 0.1141 | 0.3097 | 0.6145 | 0.0000 | 0.514 |
| 146 | 8.42 | 0.1049 | 0.2859 | 0.5677 | 0.0000 | 0.557 |
| 147 | 8.45 | 0.0832 | 0.2299 | 0.4572 | 0.0000 | 0.692 |
| 148 | 8.48 | 0.0904 | 0.2559 | 0.5110 | 0.0000 | 0.622 |
| 149 | 8.52 | 0.0717 | 0.2043 | 0.4084 | 0.0000 | 0.779 |
| 150 | 8.60 | 0.0783 | 0.2257 | 0.4520 | 0.0000 | 0.705 |
| 151 | 8.62 | 0.0930 | 0.2672 | 0.5346 | 0.0000 | 0.596 |
| 152 | 8.71 | 0.1055 | 0.2947 | 0.5875 | 0.0000 | 0.540 |
| 153 | 8.76 | 0.0940 | 0.2749 | 0.5513 | 0.0000 | 0.579 |
| 154 | 8.79 | 0.0972 | 0.2737 | 0.5464 | 0.0000 | 0.581 |
| 155 | 8.87 | 0.0716 | 0.1989 | 0.3959 | 0.0000 | 0.800 |
| 156 | 8.99 | 0.0796 | 0.2165 | 0.4296 | 0.0000 | 0.735 |
| 157 | 9.16 | 0.1117 | 0.2933 | 0.5794 | 0.0000 | 0.543 |
| 158 | 9.21 | 0.0748 | 0.2025 | 0.4020 | 0.0000 | 0.786 |
| 159 | 9.26 | 0.1020 | 0.2643 | 0.5208 | 0.0000 | 0.602 |
| 160 | 9.32 | 0.1437 | 0.3758 | 0.7422 | 0.0000 | 0.423 |
| 161 | 9.49 | 0.1161 | 0.2904 | 0.5696 | 0.0000 | 0.548 |
| 162 | 9.58 | 0.1234 | 0.3120 | 0.6129 | 0.0000 | 0.510 |
| 163 | 9.64 | 0.0915 | 0.2322 | 0.4564 | 0.0000 | 0.685 |
| 164 | 9.69 | 0.1397 | 0.3543 | 0.6968 | 0.0000 | 0.449 |
| 165 | 9.79 | 0.1074 | 0.2632 | 0.5147 | 0.0000 | 0.605 |
| 166 | 9.92 | 0.1452 | 0.3561 | 0.6967 | 0.0000 | 0.447 |
| 167 | 10.06 | 0.2266 | 0.5438 | 1.0600 | 0.0000 | 0.293 |
| 168 | 10.18 | 0.1498 | 0.3600 | 0.7019 | 0.0000 | 0.442 |
| 169 | 10.44 | 0.1316 | 0.3109 | 0.6043 | 0.0001 | 0.512 |
| 170 | 10.50 | 0.1122 | 0.2668 | 0.5192 | 0.0000 | 0.596 |
| 171 | 10.62 | 0.1333 | 0.3115 | 0.6045 | 0.0001 | 0.511 |
| 172 | 10.84 | 0.1442 | 0.3325 | 0.6440 | 0.0000 | 0.479 |
| 173 | 11.28 | 0.1730 | 0.3863 | 0.7443 | 0.0000 | 0.412 |
| 174 | 11.74 | 0.1690 | 0.3679 | 0.7057 | 0.0000 | 0.433 |
| 175 | 11.79 | 0.1954 | 0.4206 | 0.8055 | 0.0000 | 0.378 |
| 176 | 12.30 | 0.2886 | 0.5960 | 1.1336 | 0.0000 | 0.267 |
| 177 | 12.37 | 0.3085 | 0.6370 | 1.2114 | 0.0000 | 0.250 |
| 178 | 12.61 | 0.4410 | 0.8905 | 1.6872 | 0.0000 | 0.179 |
| 179 | 12.70 | 0.4012 | 0.8131 | 1.5412 | 0.0000 | 0.196 |
| 180 | 12.83 | 0.4251 | 0.8615 | 1.6323 | 0.0000 | 0.185 |

Over the whole mesh at 300 K, with the branches numbered by frequency and the means weighted by heat capacity:

| Branch | Mean THz | Heat capacity (kJ/(m³ K)) | Mean speed (km/s) | Mean width (THz) | Particle conductivity (mW/(m K)) |
| --- | --- | --- | --- | --- | --- |
| 1 | 0.60 | 10.4 | 0.854 | 0.0287 | 76.2 |
| 2 | 0.75 | 10.4 | 0.887 | 0.0221 | 90.2 |
| 3 | 0.86 | 10.4 | 0.614 | 0.0274 | 20.4 |
| 4 | 0.92 | 10.6 | 0.489 | 0.0518 | 5.6 |
| 5 | 0.99 | 10.6 | 0.498 | 0.0552 | 4.6 |
| 6 | 1.06 | 10.6 | 0.446 | 0.0532 | 3.0 |
| 7 | 1.11 | 10.6 | 0.386 | 0.0368 | 3.9 |
| 8 | 1.16 | 10.6 | 0.359 | 0.0384 | 3.4 |
| 9 | 1.20 | 10.6 | 0.353 | 0.0267 | 4.0 |
| 10 | 1.24 | 10.6 | 0.376 | 0.0300 | 3.8 |
| 11 | 1.27 | 10.6 | 0.334 | 0.0275 | 3.2 |
| 12 | 1.31 | 10.6 | 0.322 | 0.0278 | 3.4 |
| 13 | 1.35 | 10.6 | 0.324 | 0.0265 | 3.3 |
| 14 | 1.38 | 10.6 | 0.310 | 0.0273 | 3.1 |
| 15 | 1.42 | 10.5 | 0.264 | 0.0274 | 2.2 |
| 16 | 1.45 | 10.5 | 0.408 | 0.0287 | 8.2 |
| 17 | 1.49 | 10.5 | 0.376 | 0.0304 | 5.5 |
| 18 | 1.53 | 10.5 | 0.328 | 0.0340 | 4.6 |
| 19 | 1.57 | 10.5 | 0.284 | 0.0359 | 2.0 |
| 20 | 1.61 | 10.5 | 0.232 | 0.0397 | 1.2 |
| 21 | 1.65 | 10.5 | 0.282 | 0.0438 | 1.3 |
| 22 | 1.69 | 10.5 | 0.250 | 0.0403 | 1.4 |
| 23 | 1.72 | 10.5 | 0.294 | 0.0403 | 1.8 |
| 24 | 1.76 | 10.5 | 0.269 | 0.0464 | 1.3 |
| 25 | 1.80 | 10.5 | 0.261 | 0.0453 | 1.0 |
| 26 | 1.83 | 10.5 | 0.255 | 0.0456 | 1.0 |
| 27 | 1.87 | 10.5 | 0.269 | 0.0628 | 0.9 |
| 28 | 1.90 | 10.5 | 0.281 | 0.0524 | 1.3 |
| 29 | 1.94 | 10.5 | 0.275 | 0.0623 | 1.0 |
| 30 | 1.98 | 10.5 | 0.298 | 0.0702 | 1.2 |
| 31 | 2.01 | 10.5 | 0.314 | 0.1261 | 1.5 |
| 32 | 2.07 | 10.5 | 0.250 | 0.1111 | 0.7 |
| 33 | 2.12 | 10.5 | 0.240 | 0.0805 | 0.7 |
| 34 | 2.17 | 10.5 | 0.436 | 0.0766 | 2.3 |
| 35 | 2.22 | 10.5 | 0.533 | 0.0778 | 4.1 |
| 36 | 2.27 | 10.5 | 0.479 | 0.0857 | 3.7 |
| 37 | 2.34 | 10.5 | 0.427 | 0.0891 | 1.8 |
| 38 | 2.41 | 10.5 | 0.341 | 0.0812 | 1.1 |
| 39 | 2.50 | 10.5 | 0.337 | 0.0777 | 1.6 |
| 40 | 2.59 | 10.4 | 0.465 | 0.0911 | 3.1 |
| 41 | 2.65 | 10.4 | 0.724 | 0.1008 | 5.0 |
| 42 | 2.71 | 10.4 | 0.817 | 0.1056 | 5.7 |
| 43 | 2.77 | 10.4 | 0.666 | 0.1024 | 4.8 |
| 44 | 2.83 | 10.4 | 0.585 | 0.1129 | 2.6 |
| 45 | 2.89 | 10.4 | 0.550 | 0.1177 | 2.5 |
| 46 | 2.96 | 10.4 | 0.336 | 0.1369 | 0.7 |
| 47 | 3.03 | 10.4 | 0.260 | 0.1873 | 0.3 |
| 48 | 3.09 | 10.4 | 0.326 | 0.1491 | 0.7 |
| 49 | 3.14 | 10.4 | 0.300 | 0.1249 | 0.7 |
| 50 | 3.20 | 10.4 | 0.366 | 0.1302 | 1.4 |
| 51 | 3.26 | 10.4 | 0.522 | 0.0971 | 2.6 |
| 52 | 3.30 | 10.4 | 0.482 | 0.0891 | 2.4 |
| 53 | 3.36 | 10.3 | 0.475 | 0.0965 | 2.5 |
| 54 | 3.41 | 10.3 | 0.260 | 0.0995 | 0.6 |
| 55 | 3.45 | 10.3 | 0.248 | 0.0951 | 0.5 |
| 56 | 3.50 | 10.3 | 0.280 | 0.0928 | 0.7 |
| 57 | 3.54 | 10.3 | 0.337 | 0.0864 | 1.2 |
| 58 | 3.59 | 10.3 | 0.236 | 0.0911 | 0.5 |
| 59 | 3.64 | 10.3 | 0.243 | 0.0954 | 0.5 |
| 60 | 3.68 | 10.3 | 0.225 | 0.1033 | 0.3 |
| 61 | 3.72 | 10.3 | 0.199 | 0.1083 | 0.3 |
| 62 | 3.76 | 10.3 | 0.239 | 0.1116 | 0.4 |
| 63 | 3.81 | 10.3 | 0.286 | 0.1188 | 0.7 |
| 64 | 3.85 | 10.3 | 0.240 | 0.1206 | 0.4 |
| 65 | 3.90 | 10.3 | 0.246 | 0.1217 | 0.5 |
| 66 | 3.93 | 10.3 | 0.387 | 0.1241 | 0.9 |
| 67 | 4.01 | 10.2 | 0.386 | 0.1103 | 1.3 |
| 68 | 4.06 | 10.2 | 0.380 | 0.1303 | 1.0 |
| 69 | 4.13 | 10.2 | 0.246 | 0.1281 | 0.4 |
| 70 | 4.17 | 10.2 | 0.217 | 0.1249 | 0.3 |
| 71 | 4.21 | 10.2 | 0.293 | 0.1278 | 0.5 |
| 72 | 4.27 | 10.2 | 0.290 | 0.1398 | 0.5 |
| 73 | 4.33 | 10.2 | 0.182 | 0.1456 | 0.2 |
| 74 | 4.39 | 10.2 | 0.210 | 0.1406 | 0.3 |
| 75 | 4.45 | 10.2 | 0.165 | 0.1849 | 0.1 |
| 76 | 4.49 | 10.2 | 0.179 | 0.1707 | 0.2 |
| 77 | 4.53 | 10.1 | 0.322 | 0.1763 | 0.6 |
| 78 | 4.62 | 10.1 | 0.261 | 0.2204 | 0.3 |
| 79 | 4.69 | 10.1 | 0.274 | 0.2210 | 0.3 |
| 80 | 4.74 | 10.1 | 0.278 | 0.1757 | 0.3 |
| 81 | 4.81 | 10.1 | 0.377 | 0.1771 | 0.6 |
| 82 | 4.86 | 10.1 | 0.397 | 0.1783 | 0.8 |
| 83 | 4.93 | 10.1 | 0.120 | 0.2614 | 0.0 |
| 84 | 5.02 | 10.0 | 0.374 | 0.1848 | 0.6 |
| 85 | 5.09 | 10.0 | 0.265 | 0.1710 | 0.3 |
| 86 | 5.18 | 10.0 | 0.245 | 0.2062 | 0.4 |
| 87 | 5.24 | 10.0 | 0.198 | 0.1660 | 0.2 |
| 88 | 5.31 | 10.0 | 0.149 | 0.1616 | 0.1 |
| 89 | 5.35 | 10.0 | 0.192 | 0.1562 | 0.2 |
| 90 | 5.38 | 10.0 | 0.167 | 0.1467 | 0.2 |
| 91 | 5.41 | 10.0 | 0.193 | 0.1377 | 0.2 |
| 92 | 5.45 | 9.9 | 0.198 | 0.1360 | 0.2 |
| 93 | 5.50 | 9.9 | 0.122 | 0.1642 | 0.1 |
| 94 | 5.54 | 9.9 | 0.135 | 0.1599 | 0.1 |
| 95 | 5.59 | 9.9 | 0.206 | 0.1821 | 0.2 |
| 96 | 5.62 | 9.9 | 0.114 | 0.1649 | 0.1 |
| 97 | 5.65 | 9.9 | 0.210 | 0.1841 | 0.2 |
| 98 | 5.68 | 9.9 | 0.108 | 0.1839 | 0.0 |
| 99 | 5.71 | 9.9 | 0.104 | 0.1790 | 0.0 |
| 100 | 5.73 | 9.9 | 0.116 | 0.1714 | 0.1 |
| 101 | 5.77 | 9.9 | 0.121 | 0.1695 | 0.1 |
| 102 | 5.80 | 9.9 | 0.161 | 0.1636 | 0.1 |
| 103 | 5.83 | 9.9 | 0.139 | 0.1620 | 0.1 |
| 104 | 5.86 | 9.9 | 0.135 | 0.1707 | 0.1 |
| 105 | 5.89 | 9.8 | 0.206 | 0.1706 | 0.2 |
| 106 | 5.92 | 9.8 | 0.235 | 0.1694 | 0.3 |
| 107 | 5.95 | 9.8 | 0.158 | 0.1645 | 0.1 |
| 108 | 5.99 | 9.8 | 0.146 | 0.1652 | 0.1 |
| 109 | 6.02 | 9.8 | 0.119 | 0.1900 | 0.1 |
| 110 | 6.06 | 9.8 | 0.148 | 0.1805 | 0.1 |
| 111 | 6.10 | 9.8 | 0.127 | 0.1974 | 0.1 |
| 112 | 6.17 | 9.8 | 0.180 | 0.2136 | 0.1 |
| 113 | 6.21 | 9.8 | 0.086 | 0.2548 | 0.0 |
| 114 | 6.25 | 9.8 | 0.104 | 0.2224 | 0.0 |
| 115 | 6.29 | 9.7 | 0.114 | 0.2108 | 0.0 |
| 116 | 6.33 | 9.7 | 0.088 | 0.2189 | 0.0 |
| 117 | 6.35 | 9.7 | 0.142 | 0.2169 | 0.1 |
| 118 | 6.39 | 9.7 | 0.109 | 0.2334 | 0.0 |
| 119 | 6.42 | 9.7 | 0.130 | 0.2348 | 0.1 |
| 120 | 6.46 | 9.7 | 0.128 | 0.2110 | 0.1 |
| 121 | 6.50 | 9.7 | 0.179 | 0.1976 | 0.1 |
| 122 | 6.56 | 9.7 | 0.220 | 0.1860 | 0.2 |
| 123 | 6.64 | 9.7 | 0.138 | 0.2253 | 0.1 |
| 124 | 6.71 | 9.6 | 0.173 | 0.2295 | 0.1 |
| 125 | 6.77 | 9.6 | 0.193 | 0.2356 | 0.1 |
| 126 | 6.84 | 9.6 | 0.207 | 0.2336 | 0.1 |
| 127 | 6.89 | 9.6 | 0.194 | 0.2816 | 0.1 |
| 128 | 6.96 | 9.6 | 0.220 | 0.2836 | 0.1 |
| 129 | 7.03 | 9.5 | 0.128 | 0.2696 | 0.0 |
| 130 | 7.09 | 9.5 | 0.189 | 0.2827 | 0.1 |
| 131 | 7.17 | 9.5 | 0.288 | 0.2511 | 0.3 |
| 132 | 7.28 | 9.5 | 0.265 | 0.2390 | 0.2 |
| 133 | 7.35 | 9.5 | 0.301 | 0.2825 | 0.3 |
| 134 | 7.42 | 9.4 | 0.366 | 0.2654 | 0.4 |
| 135 | 7.51 | 9.4 | 0.286 | 0.2604 | 0.3 |
| 136 | 7.57 | 9.4 | 0.162 | 0.2617 | 0.1 |
| 137 | 7.63 | 9.4 | 0.250 | 0.2283 | 0.2 |
| 138 | 7.72 | 9.3 | 0.361 | 0.2248 | 0.4 |
| 139 | 7.79 | 9.3 | 0.429 | 0.2264 | 0.7 |
| 140 | 7.86 | 9.3 | 0.354 | 0.2236 | 0.4 |
| 141 | 7.92 | 9.3 | 0.417 | 0.2196 | 0.5 |
| 142 | 8.01 | 9.3 | 0.406 | 0.2224 | 0.5 |
| 143 | 8.07 | 9.2 | 0.434 | 0.2251 | 0.5 |
| 144 | 8.14 | 9.2 | 0.481 | 0.2489 | 0.6 |
| 145 | 8.22 | 9.2 | 0.488 | 0.2334 | 0.6 |
| 146 | 8.31 | 9.2 | 0.496 | 0.2346 | 0.7 |
| 147 | 8.39 | 9.1 | 0.244 | 0.2716 | 0.2 |
| 148 | 8.46 | 9.1 | 0.259 | 0.2655 | 0.2 |
| 149 | 8.55 | 9.1 | 0.170 | 0.2280 | 0.1 |
| 150 | 8.62 | 9.1 | 0.176 | 0.2372 | 0.1 |
| 151 | 8.74 | 9.0 | 0.341 | 0.2654 | 0.3 |
| 152 | 8.84 | 9.0 | 0.394 | 0.2810 | 0.3 |
| 153 | 8.90 | 9.0 | 0.378 | 0.2813 | 0.4 |
| 154 | 9.00 | 8.9 | 0.461 | 0.2791 | 0.6 |
| 155 | 9.07 | 8.9 | 0.407 | 0.2602 | 0.5 |
| 156 | 9.16 | 8.9 | 0.390 | 0.2499 | 0.6 |
| 157 | 9.26 | 8.9 | 0.237 | 0.2989 | 0.1 |
| 158 | 9.33 | 8.8 | 0.328 | 0.2891 | 0.3 |
| 159 | 9.41 | 8.8 | 0.476 | 0.2884 | 0.5 |
| 160 | 9.50 | 8.8 | 0.431 | 0.3208 | 0.4 |
| 161 | 9.62 | 8.7 | 0.475 | 0.3845 | 0.4 |
| 162 | 9.70 | 8.7 | 0.347 | 0.3962 | 0.2 |
| 163 | 9.76 | 8.7 | 0.353 | 0.3601 | 0.2 |
| 164 | 9.85 | 8.7 | 0.517 | 0.2971 | 0.5 |
| 165 | 9.97 | 8.6 | 0.430 | 0.2903 | 0.4 |
| 166 | 10.05 | 8.6 | 0.381 | 0.3385 | 0.3 |
| 167 | 10.17 | 8.5 | 0.378 | 0.3790 | 0.3 |
| 168 | 10.26 | 8.5 | 0.285 | 0.3238 | 0.2 |
| 169 | 10.43 | 8.4 | 0.148 | 0.2948 | 0.0 |
| 170 | 10.52 | 8.4 | 0.283 | 0.3036 | 0.2 |
| 171 | 10.60 | 8.4 | 0.148 | 0.2767 | 0.1 |
| 172 | 10.79 | 8.3 | 0.566 | 0.2854 | 0.7 |
| 173 | 11.54 | 8.0 | 1.023 | 0.4098 | 1.5 |
| 174 | 11.72 | 8.0 | 0.945 | 0.3872 | 1.4 |
| 175 | 11.95 | 7.9 | 0.343 | 0.4435 | 0.2 |
| 176 | 12.17 | 7.8 | 0.346 | 0.5284 | 0.1 |
| 177 | 12.27 | 7.8 | 0.442 | 0.5905 | 0.2 |
| 178 | 12.46 | 7.7 | 0.483 | 0.8001 | 0.2 |
| 179 | 12.64 | 7.6 | 0.320 | 0.8162 | 0.1 |
| 180 | 12.76 | 7.6 | 0.402 | 0.8134 | 0.1 |

The heat capacity comes to 1.76 MJ/(m³ K), and the last column to 0.356 W/(m K). The mean mode moves at 0.31 km/s and has a width of 0.18 THz, against a mean spacing between branches of 12.98/180 = 0.072 THz. Weighted by the particle conductivity, the median speed is 1.19 km/s, the median lifetime 8.1 ps and the median mean free path 9.6 nm.

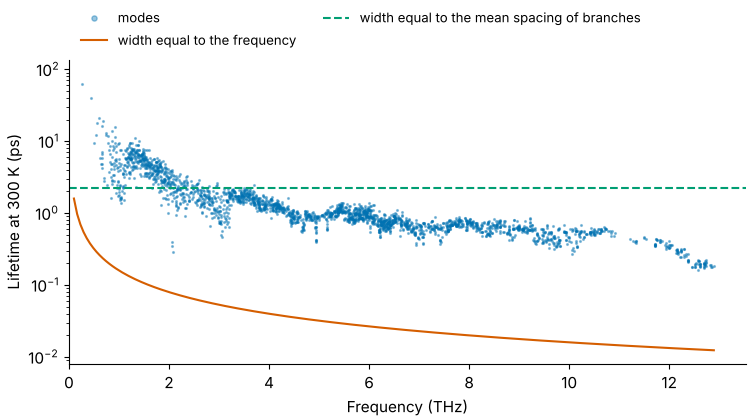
The lifetimes at 300 K of 2,500 modes of S5, picked at random from the mesh's distinct wave vectors. Modes below the dashed line overlap their neighbours, as do some above it where branches crowd. Below the solid line a mode would hardly oscillate, and none of those drawn lies there.

#### The conductivity

Conductivities are in W/(m K). x, y and z are the Cartesian axes in which the conventional cell's unit vectors are a = (1.000, 0.000, 0.000), b = (0.006, 1.000, 0.000), c = (0.004, 0.405, 0.914).

| T (K) | xx | yy | zz | yz | xz | xy | Mean as particles | Mean between branches | Mean in total | Width ÷ frequency, capped at 100%, mean by heat capacity |
| --- | --- | --- | --- | --- | --- | --- | --- | --- | --- | --- |
| 50 | 3.337 | 2.214 | 2.521 | 0.397 | −0.011 | 0.093 | 2.621 | 0.070 | 2.691 | 0.4% |
| 100 | 1.663 | 1.014 | 1.382 | 0.297 | 0.005 | 0.040 | 1.148 | 0.205 | 1.353 | 0.9% |
| 150 | 1.250 | 0.718 | 1.086 | 0.261 | 0.003 | 0.025 | 0.732 | 0.286 | 1.018 | 1.5% |
| 200 | 1.067 | 0.589 | 0.951 | 0.242 | 0.001 | 0.018 | 0.540 | 0.329 | 0.869 | 2.1% |
| 300 | 0.885 | 0.471 | 0.815 | 0.217 | −0.001 | 0.012 | 0.356 | 0.368 | 0.724 | 3.2% |
| 400 | 0.789 | 0.416 | 0.741 | 0.199 | −0.003 | 0.009 | 0.266 | 0.382 | 0.649 | 4.2% |
| 500 | 0.727 | 0.385 | 0.693 | 0.186 | −0.004 | 0.008 | 0.213 | 0.389 | 0.602 | 5.3% |
| 600 | 0.683 | 0.365 | 0.658 | 0.175 | −0.004 | 0.007 | 0.177 | 0.391 | 0.569 | 6.4% |
| 750 | 0.636 | 0.347 | 0.621 | 0.161 | −0.005 | 0.006 | 0.142 | 0.393 | 0.535 | 8.0% |
| 900 | 0.602 | 0.336 | 0.594 | 0.150 | −0.005 | 0.005 | 0.118 | 0.393 | 0.511 | 9.6% |

At 300 K the principal values are 0.366, 0.885 and 0.920, and the terms between branches give 51% of the mean. From 300 to 600 K the mean goes as T to the power −0.35, where particles with a classical heat capacity would give −1. The value at 50 K hangs on few modes, and is the least sure.

With the heat capacity C, the mean conductivity gives the diffusivity κ/C, which sets how fast a change of temperature spreads, and the effusivity √(κC), which sets how much heat a surface takes up.

| T (K) | κ (W/(m K)) | C (MJ/(m³ K)) | Diffusivity (mm²/s) | Effusivity (W √s/(m² K)) |
| --- | --- | --- | --- | --- |
| 100 | 1.35 | 1.14 | 1.19 | 1240 |
| 300 | 0.724 | 1.76 | 0.411 | 1130 |
| 600 | 0.569 | 1.87 | 0.304 | 1030 |

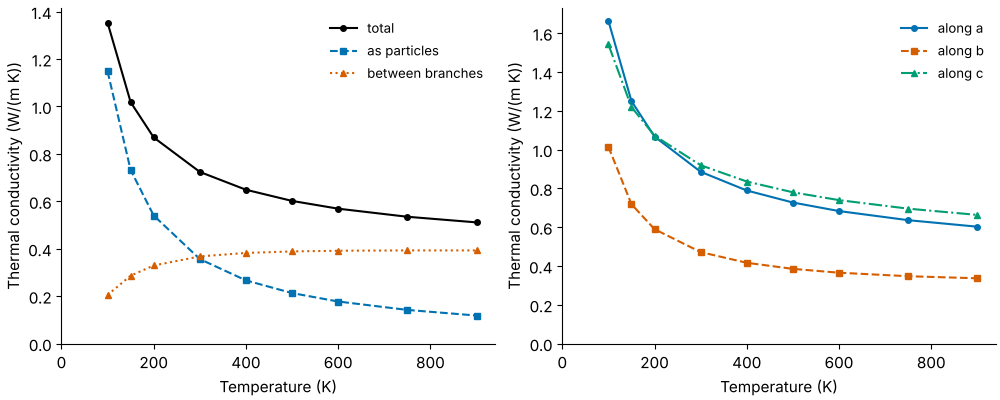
The lattice's thermal conductivity of S5, from the first run (on a mesh, with Lorentzian lines), as the mean over directions with its two parts (left), and in total along the conventional cell's axes (right).

#### Which phonons carry it

| Frequency (THz) | Particle conductivity at 300 K (mW/(m K)) |
| --- | --- |
| 0.00 to 0.65 | 152.3 |
| 0.65 to 1.30 | 67.4 |
| 1.30 to 1.95 | 43.0 |
| 1.95 to 2.60 | 22.1 |
| 2.60 to 3.25 | 26.0 |
| 3.25 to 3.90 | 12.7 |
| 3.90 to 4.55 | 5.8 |
| 4.55 to 5.20 | 4.1 |
| 5.20 to 5.85 | 2.1 |
| 5.85 to 6.50 | 1.6 |
| 6.50 to 7.15 | 1.1 |
| 7.15 to 7.80 | 2.5 |
| 7.80 to 8.45 | 4.5 |
| 8.45 to 9.10 | 2.6 |
| 9.10 to 9.75 | 2.5 |
| 9.75 to 10.41 | 1.6 |
| 10.41 to 11.06 | 1.0 |
| 11.06 to 11.71 | 1.2 |
| 11.71 to 12.36 | 2.1 |
| 12.36 to 13.01 | 0.3 |

| Mean free path up to (nm) | Share of the particle conductivity |
| --- | --- |
| 0.12 | 0.4% |
| 0.24 | 1.8% |
| 0.48 | 6.1% |
| 0.96 | 13.2% |
| 1.9 | 22.6% |
| 3.9 | 37.3% |
| 7.7 | 47.1% |
| 15 | 55.2% |
| 31 | 63.7% |
| 62 | 77.2% |
| 124 | 94.2% |

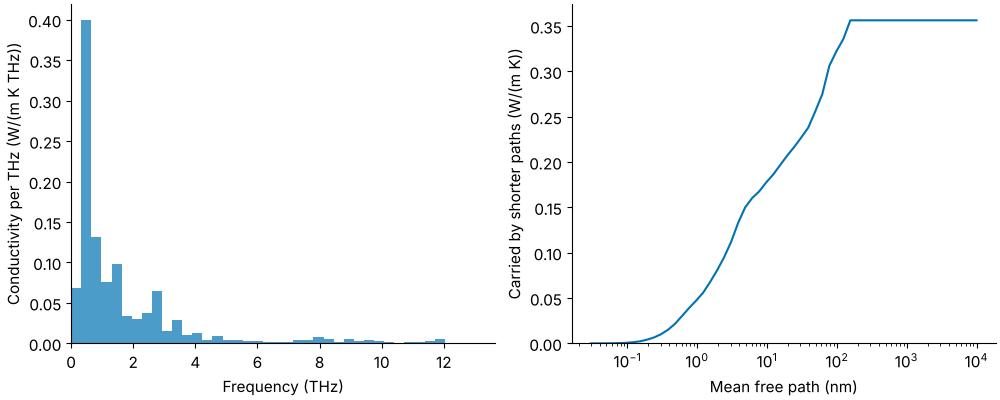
Which phonons of S5 carry the particle part of the conductivity at 300 K, by frequency (left) and accumulated over mean free path (right). Half of it comes from under 0.8 THz, and half from paths shorter than 9.6 nm.

Walls a distance L apart add a rate of about v/L to each mode. This is the mean conductivity with them, taking the terms between branches as unchanged, beside that of an isotopically pure crystal.

| T (K) | Large crystal | L = 10 nm | L = 30 nm | L = 100 nm | L = 1,000 nm | No isotopes |
| --- | --- | --- | --- | --- | --- | --- |
| 100 | 1.35 | 0.534 | 0.712 | 0.920 | 1.24 | 1.37 |
| 300 | 0.724 | 0.546 | 0.602 | 0.658 | 0.713 | 0.726 |
| 600 | 0.569 | 0.499 | 0.526 | 0.549 | 0.566 | 0.569 |

#### Convergence

At 300 K, as means over directions in W/(m K):

| Run | Wave vectors | Range of the constants (Å) | As particles | Between branches | Total |
| --- | --- | --- | --- | --- | --- |
| Main | 72 | 6.23 | 0.356 | 0.368 | 0.724 |
| Coarser mesh | 24 | 6.23 | 0.226 | 0.371 | 0.597 |
| Coarser mesh and shorter range | 24 | 5.11 | 0.209 | 0.373 | 0.582 |

The runs' differences give an error bar on the mean at 300 K. Where the finer mesh gives more, what a mesh misses is taken to go as its spacing.

| Source | Arithmetic | Change (W/(m K)) |
| --- | --- | --- |
| Mesh, carried on to an endless one | (0.724 − 0.597)/(∛(72/24) − 1) | 0.287 |
| Range of the constants | 0.582 − 0.597 | −0.015 |

The root of the sum of their squares is 0.287 W/(m K).

A finite mesh misses the longest sound waves, and relaxation times treat collisions that keep the crystal momentum as if they resisted the flow. Both tend to make the value too low, and leaving out four-phonon scattering and defects makes it too high.

### The polymorph's values

At 300 K the mean is 0.7 ± 0.3 W/(m K). That bar is the mean's alone, and covers the mesh and the range of the third-order constants, but those constants weren't tested against DFT for S5. It doesn't cover the harmonic supercell's size, four-phonon scattering, the shift of frequencies with temperature or defects, which may matter more.

At 300 K S5 conducts 0.885, 0.472 and 0.919 W/(m K) along its conventional axes a, b and c. Half of its particle part comes from mean free paths under 9.6 nm, and grains of 30 nm would bring the mean down to 0.602 W/(m K).

In S5 a coarser mesh changes the value at 300 K by −18%, so it isn't converged to better than that. The potential has no spins, so magnetic order, its heat capacity and its coupling to the lattice are left out. In S5 49% of the rms force at 600 K isn't harmonic, so its values at that temperature and above are rough. No separate long-range electric term is added to the phonons, so the splitting of longitudinal from transverse optical modes is missing at Γ and rough near it. The values are for a perfect crystal, and assume that the phase survives at each temperature.



## Inelastic neutron scattering of polymorph S5

The phonons here are calculated in the learned interatomic potential that was used for the structure search.

A neutron that creates a phonon loses that phonon's energy, so the scattering at each momentum transfer Q maps the spectrum. For one mode of angular frequency ω and eigenvector e, the strength is |Σ b·exp(−Q·U·Q/2)·(Q·e)/√m|²·(n + 1)·ħ/(2ω). Σ runs over the primitive cell's N atoms, b is the natural element's coherent scattering length in pymatgen's table, U the atom's mean square displacement, m its mass and n the mode's occupation. The dynamical matrix is taken at Q with the atoms' positions in its phases, so e already holds the phase factor through which the atoms interfere. S(Q, E) is the sum of the strengths in an energy bin, averaged over the directions of Q, and divided by N and by the bin's width. Modes under 0.1 THz are left out.

### Polymorph S5

The phonons are the learned potential's, from a supercell of 1980 atoms. In each of 40 shells of Q, 0.25 1/Å thick, 100 vectors were drawn at random. The table gives S(Q, E) in thousandths of fm² per meV and atom, averaged over ranges of Q in 1/Å. Empty rows are skipped. Below the optical modes the scattering comes from few of the vectors, and is the least sure. Warming fills the low modes, but its thermal factor also weakens every one-phonon line, so the warm spectrum can lie under the cold one at high energies.

| Energy (meV) | 20 K, Q 0 to 2 | 20 K, Q 2 to 4 | 20 K, Q 4 to 6 | 20 K, Q 6 to 8 | 20 K, Q 8 to 10 | 300 K, Q 2 to 10 |
| --- | --- | --- | --- | --- | --- | --- |
| 0.0 to 1.4 | 0.3 | 4.5 | 18.2 | 23.6 | 54.2 | 141.8 |
| 1.4 to 2.8 | 1.5 | 15.0 | 46.7 | 77.4 | 129.3 | 298.7 |
| 2.8 to 4.2 | 2.7 | 35.1 | 91.5 | 162.0 | 235.8 | 424.6 |
| 4.2 to 5.6 | 3.2 | 49.6 | 125.8 | 212.2 | 340.3 | 475.7 |
| 5.6 to 7.0 | 2.6 | 46.1 | 111.4 | 202.1 | 311.2 | 379.2 |
| 7.0 to 8.4 | 1.9 | 36.3 | 90.5 | 157.2 | 249.0 | 265.5 |
| 8.4 to 9.8 | 1.3 | 20.4 | 53.5 | 87.5 | 136.0 | 130.4 |
| 9.8 to 11.2 | 1.0 | 14.2 | 35.8 | 61.3 | 95.5 | 82.3 |
| 11.2 to 12.6 | 1.3 | 15.5 | 36.1 | 64.3 | 95.6 | 78.1 |
| 12.6 to 14.0 | 1.3 | 16.4 | 39.1 | 64.9 | 100.0 | 74.5 |
| 14.0 to 15.4 | 2.0 | 20.1 | 49.1 | 84.2 | 124.1 | 85.4 |
| 15.4 to 16.8 | 2.0 | 16.5 | 42.9 | 71.5 | 109.2 | 67.4 |
| 16.8 to 18.1 | 1.9 | 18.4 | 48.0 | 77.0 | 111.8 | 70.6 |
| 18.1 to 19.5 | 2.1 | 15.7 | 41.9 | 69.1 | 105.5 | 59.2 |
| 19.5 to 20.9 | 1.5 | 14.1 | 34.5 | 59.5 | 88.3 | 49.5 |
| 20.9 to 22.3 | 1.8 | 15.6 | 38.1 | 66.7 | 101.1 | 53.7 |
| 22.3 to 23.7 | 2.5 | 19.5 | 49.3 | 90.9 | 131.4 | 67.9 |
| 23.7 to 25.1 | 2.7 | 22.0 | 56.4 | 101.3 | 143.4 | 73.1 |
| 25.1 to 26.5 | 2.4 | 18.3 | 48.4 | 92.6 | 128.2 | 64.7 |
| 26.5 to 27.9 | 1.5 | 15.9 | 39.8 | 72.6 | 104.8 | 52.9 |
| 27.9 to 29.3 | 1.8 | 20.5 | 52.1 | 94.8 | 130.9 | 68.9 |
| 29.3 to 30.7 | 1.3 | 13.6 | 34.7 | 59.2 | 87.5 | 43.7 |
| 30.7 to 32.1 | 1.8 | 16.6 | 41.9 | 73.9 | 107.2 | 52.2 |
| 32.1 to 33.5 | 1.8 | 17.2 | 40.5 | 75.0 | 108.4 | 52.2 |
| 33.5 to 34.9 | 2.1 | 13.5 | 36.1 | 65.5 | 90.0 | 43.5 |
| 34.9 to 36.3 | 2.4 | 13.0 | 35.8 | 58.5 | 88.6 | 40.9 |
| 36.3 to 37.7 | 2.3 | 11.9 | 30.3 | 54.7 | 78.2 | 36.2 |
| 37.7 to 39.1 | 2.8 | 11.1 | 30.5 | 56.0 | 81.8 | 36.6 |
| 39.1 to 40.5 | 2.8 | 11.4 | 30.3 | 54.7 | 78.5 | 35.1 |
| 40.5 to 41.9 | 2.1 | 8.5 | 22.5 | 43.5 | 58.1 | 26.6 |
| 41.9 to 43.3 | 2.1 | 7.5 | 21.2 | 37.0 | 53.2 | 23.1 |
| 43.3 to 44.7 | 1.6 | 6.2 | 17.1 | 32.2 | 45.4 | 18.7 |
| 44.7 to 46.1 | 0.2 | 0.8 | 2.3 | 3.7 | 6.1 | 2.4 |
| 46.1 to 47.5 | 0.5 | 1.4 | 3.9 | 7.1 | 11.2 | 4.1 |
| 47.5 to 48.9 | 0.4 | 1.7 | 4.7 | 8.3 | 13.9 | 5.2 |
| 48.9 to 50.3 | 1.1 | 5.0 | 12.5 | 23.2 | 35.7 | 14.1 |
| 50.3 to 51.7 | 1.3 | 5.3 | 12.5 | 22.1 | 33.0 | 13.6 |
| 51.7 to 53.1 | 1.5 | 5.2 | 11.3 | 22.9 | 32.6 | 13.4 |
| 53.1 to 54.4 | 0.2 | 0.6 | 1.3 | 2.2 | 5.0 | 1.6 |

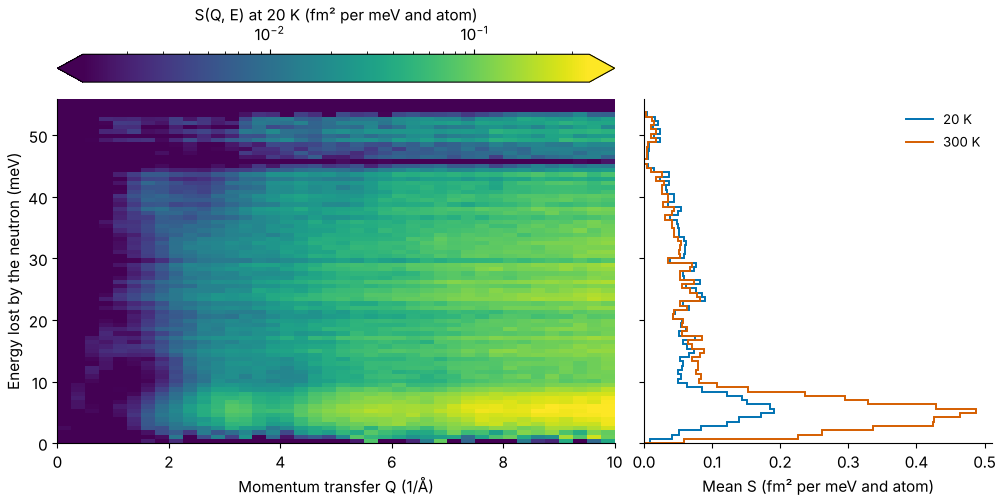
The coherent one-phonon scattering by a powder of S5 at 20 K (left, on a logarithmic scale), and its mean over Q from 2 to 10 1/Å at two temperatures (right). The speckle comes from sampling 100 vectors in each shell of Q.

These are the peaks of the mean spectrum at 20 K. A peak is a bin, 0.70 meV wide, that stands over three combined standard errors above the dip between it and any higher one. The search starts after the first bin that lies wholly above 0.1 THz, and at most the ten highest are listed.

| Energy (meV) | THz | S (fm² per meV and atom) | Standard error of S over ten batches of directions |
| --- | --- | --- | --- |
| 5.2 | 1.27 | 0.1915 | ±0.0030 |
| 15.0 | 3.63 | 0.0734 | ±0.0010 |
| 17.1 | 4.14 | 0.0755 | ±0.0013 |
| 18.5 | 4.47 | 0.0615 | ±0.0012 |
| 22.0 | 5.32 | 0.0659 | ±0.0010 |
| 23.4 | 5.65 | 0.0889 | ±0.0016 |
| 26.2 | 6.33 | 0.0822 | ±0.0008 |
| 29.0 | 7.00 | 0.0764 | ±0.0007 |
| 32.5 | 7.85 | 0.0621 | ±0.0014 |
| 38.0 | 9.20 | 0.0545 | ±0.0009 |

### Limits

As a test, six supercells were drawn from the harmonic phonons' own distribution of displacements, with zero-point motion. This is the rms force that the harmonic constants miss in them, as a share of the whole, at the first of 100, 300 and 600 K where it passes 40%. The test's supercell is smaller than the phonons', and has harmonic constants of its own. A large share need not shift an element's mean frequency much.

| T (K) | All atoms of S5 | F | Zn | Te | Ce |
| --- | --- | --- | --- | --- | --- |
| 600 | 49% | 39% | 64% | 54% | 39% |

The bars cover the sampling alone. Incoherent scattering, absorption, scattering by several phonons and the modes' widths are left out, as is which Q and E an instrument can reach. In S5 49% of the rms force at 600 K isn't harmonic, so its values at that temperature and above are rough. No separate long-range electric term is added to the phonons, so the splitting of longitudinal from transverse optical modes is missing at Γ and rough near it. The potential has no spins, and magnetic scattering is left out.

## Powder patterns and thermal motion of polymorph S5

DFT here is VASP in r²SCAN+rVV10.

The phonons here are calculated in the learned interatomic potential that was used for the structure search.

A powder pattern is how a laboratory would recognise the phase. The lines' places follow from the cell by Bragg's law, λ = 2d sin θ, and their strengths from the structure factor F = Σ f·exp(−2π² g·U·g)·exp(2πi g·r), summed over the atoms. Here g is the reciprocal vector of length 1/d, r an atom's place, U its tensor of mean square displacements, and f its scattering strength. For X-rays f starts at the atomic number and falls with sin θ/λ, and for neutrons it's a fixed length, which doesn't grow with the atomic number. Both come from standard tables for neutral, natural atoms. The wavelength is set to λ = 1.5406 Å (copper Kα₁) throughout.

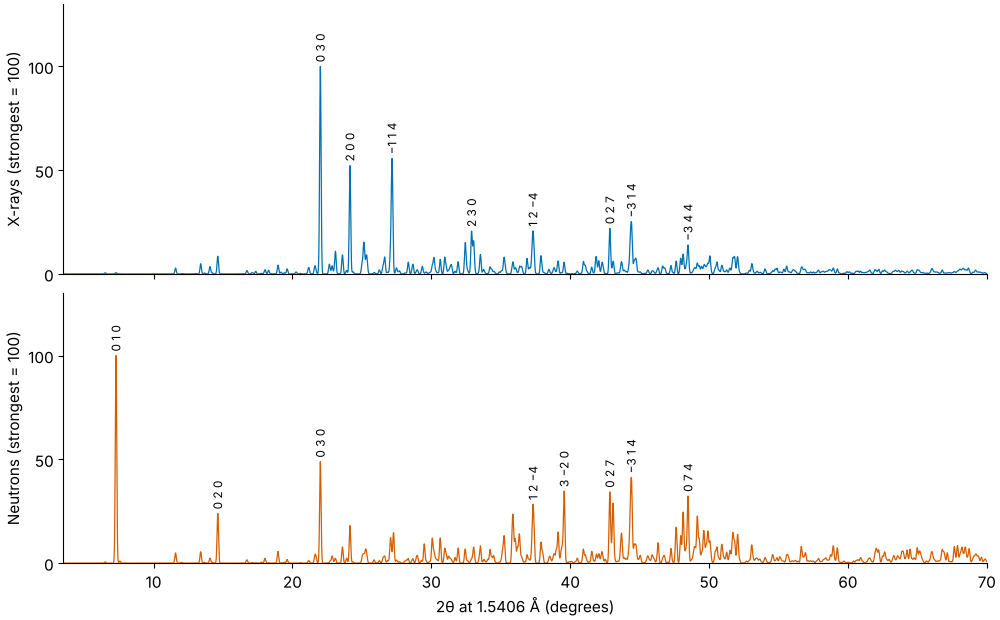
The calculated powder pattern of S5, for X-rays (top) and neutrons (bottom). Lines are given a full width of 0.12°, and some strong peaks are labelled, in the conventional cell of S5, by the reflection that adds the most at their top.

### Polymorph S5

DFT's static cell, in P1, has a = 7.338, b = 13.169 and c = 14.787 Å, with α = 66.1°, β = 89.7° and γ = 89.8°. The thermal strain comes from the learned potential's phonons in twelve strained cells. To first order it is the elastic compliance times Σ E·γ/V, where E is a mode's energy with its zero-point part, γ its Grüneisen tensor and V the volume. At 300 K that gives 0.40%, 0.42% and 0.22% along a, b and c. The cell then has a = 7.367, b = 13.225 and c = 14.819 Å, with α = 66.3°, β = 89.8° and γ = 89.9°, which is 1.1% larger in volume. The fractional coordinates are left as DFT's.

#### Thermal motion

An atom of mass m has U = Σ E·e·e*/(m·ω²), averaged over the mesh's wave vectors and summed over the branches, where E is a mode's energy with its zero-point part and e the atom's part of its eigenvector. These come from the learned potential's harmonic phonons, on a mesh of 10×6×6. A finite mesh misses a little of the longest waves' motion. At 300 K the distinct sites have the following, in Å², with B = 8π²U for the mean.

| Element and Wyckoff letter | x | y | z | Least U | Middle | Greatest | Mean U | B |
| --- | --- | --- | --- | --- | --- | --- | --- | --- |
| F a | 0.9065 | 0.4678 | 0.3779 | 0.0085 | 0.0109 | 0.0165 | 0.0119 | 0.94 |
| F a | 0.0727 | 0.5896 | 0.8382 | 0.0114 | 0.0131 | 0.0213 | 0.0152 | 1.20 |
| F a | 0.3984 | 0.5782 | 0.4725 | 0.0091 | 0.0101 | 0.0178 | 0.0123 | 0.97 |
| F a | 0.1078 | 0.6396 | 0.0514 | 0.0122 | 0.0129 | 0.0184 | 0.0145 | 1.15 |
| F a | 0.4007 | 0.5470 | 0.9674 | 0.0088 | 0.0105 | 0.0171 | 0.0121 | 0.96 |
| F a | 0.7697 | 0.5377 | 0.7374 | 0.0087 | 0.0106 | 0.0181 | 0.0125 | 0.98 |
| F a | 0.7675 | 0.5439 | 0.9694 | 0.0086 | 0.0101 | 0.0179 | 0.0122 | 0.96 |
| F a | 0.4064 | 0.5393 | 0.7397 | 0.0091 | 0.0110 | 0.0171 | 0.0124 | 0.98 |
| F a | 0.2795 | 0.4211 | 0.6418 | 0.0091 | 0.0101 | 0.0175 | 0.0123 | 0.97 |
| F a | 0.5756 | 0.3434 | 0.7885 | 0.0115 | 0.0122 | 0.0184 | 0.0140 | 1.11 |
| F a | 0.7723 | 0.5974 | 0.2030 | 0.0094 | 0.0113 | 0.0164 | 0.0124 | 0.98 |
| F a | 0.9000 | 0.4184 | 0.6426 | 0.0093 | 0.0110 | 0.0174 | 0.0126 | 0.99 |
| F a | 0.2755 | 0.3957 | 0.9120 | 0.0092 | 0.0103 | 0.0170 | 0.0122 | 0.96 |
| F a | 0.7762 | 0.5802 | 0.4744 | 0.0095 | 0.0110 | 0.0169 | 0.0125 | 0.99 |
| F a | 0.2701 | 0.4417 | 0.1532 | 0.0089 | 0.0107 | 0.0173 | 0.0123 | 0.97 |
| F a | 0.0906 | 0.6088 | 0.5929 | 0.0114 | 0.0152 | 0.0237 | 0.0168 | 1.32 |
| F a | 0.1080 | 0.6548 | 0.3254 | 0.0117 | 0.0127 | 0.0183 | 0.0142 | 1.12 |
| F a | 0.3992 | 0.5977 | 0.2031 | 0.0090 | 0.0103 | 0.0166 | 0.0120 | 0.94 |
| F a | 0.5912 | 0.3889 | 0.5232 | 0.0111 | 0.0143 | 0.0238 | 0.0164 | 1.30 |
| F a | 0.2701 | 0.4564 | 0.3768 | 0.0091 | 0.0113 | 0.0172 | 0.0126 | 0.99 |
| F a | 0.5707 | 0.3502 | 0.0659 | 0.0121 | 0.0127 | 0.0184 | 0.0144 | 1.14 |
| F a | 0.5867 | 0.3998 | 0.2830 | 0.0113 | 0.0140 | 0.0201 | 0.0152 | 1.20 |
| F a | 0.8999 | 0.3927 | 0.9117 | 0.0096 | 0.0121 | 0.0150 | 0.0123 | 0.97 |
| F a | 0.9042 | 0.4455 | 0.1492 | 0.0086 | 0.0104 | 0.0181 | 0.0124 | 0.98 |
| Zn a | 0.2151 | 0.8058 | 0.9901 | 0.0125 | 0.0156 | 0.0193 | 0.0158 | 1.25 |
| Zn a | 0.4702 | 0.1855 | 0.1253 | 0.0138 | 0.0154 | 0.0173 | 0.0155 | 1.22 |
| Zn a | 0.4782 | 0.1810 | 0.8378 | 0.0127 | 0.0154 | 0.0173 | 0.0151 | 1.20 |
| Zn a | 0.0158 | 0.1032 | 0.0250 | 0.0137 | 0.0169 | 0.0266 | 0.0191 | 1.51 |
| Zn a | 0.5571 | 0.8984 | 0.7738 | 0.0145 | 0.0172 | 0.0278 | 0.0199 | 1.57 |
| Zn a | 0.2827 | 0.9223 | 0.5255 | 0.0146 | 0.0185 | 0.0245 | 0.0192 | 1.52 |
| Zn a | 0.6979 | 0.8891 | 0.3664 | 0.0131 | 0.0173 | 0.0288 | 0.0197 | 1.56 |
| Zn a | 0.9897 | 0.1004 | 0.7383 | 0.0135 | 0.0182 | 0.0287 | 0.0201 | 1.59 |
| Zn a | 0.0479 | 0.0980 | 0.3253 | 0.0142 | 0.0215 | 0.0646 | 0.0334 | 2.64 |
| Zn a | 0.6978 | 0.0652 | 0.5506 | 0.0131 | 0.0165 | 0.0313 | 0.0203 | 1.60 |
| Zn a | 0.6671 | 0.8913 | 0.0793 | 0.0134 | 0.0167 | 0.0269 | 0.0190 | 1.50 |
| Zn a | 0.2078 | 0.8186 | 0.2730 | 0.0137 | 0.0156 | 0.0170 | 0.0155 | 1.22 |
| Te a | 0.2738 | 0.8189 | 0.7184 | 0.0113 | 0.0160 | 0.0193 | 0.0155 | 1.23 |
| Te a | 0.5605 | 0.7901 | 0.9703 | 0.0110 | 0.0133 | 0.0147 | 0.0130 | 1.03 |
| Te a | 0.7830 | 0.8516 | 0.6478 | 0.0112 | 0.0131 | 0.0300 | 0.0181 | 1.43 |
| Te a | 0.0580 | 0.8798 | 0.4023 | 0.0103 | 0.0117 | 0.0222 | 0.0147 | 1.16 |
| Te a | 0.6430 | 0.1049 | 0.2919 | 0.0105 | 0.0122 | 0.0266 | 0.0164 | 1.30 |
| Te a | 0.1574 | 0.2116 | 0.5691 | 0.0102 | 0.0138 | 0.0235 | 0.0158 | 1.25 |
| Te a | 0.1288 | 0.1982 | 0.8435 | 0.0107 | 0.0125 | 0.0155 | 0.0129 | 1.02 |
| Te a | 0.6432 | 0.1128 | 0.0084 | 0.0115 | 0.0119 | 0.0185 | 0.0140 | 1.10 |
| Te a | 0.5558 | 0.7961 | 0.2609 | 0.0106 | 0.0123 | 0.0154 | 0.0128 | 1.01 |
| Te a | 0.5505 | 0.7784 | 0.5384 | 0.0109 | 0.0150 | 0.0158 | 0.0139 | 1.10 |
| Te a | 0.0392 | 0.8814 | 0.1032 | 0.0111 | 0.0114 | 0.0189 | 0.0138 | 1.09 |
| Te a | 0.0271 | 0.8821 | 0.8266 | 0.0115 | 0.0128 | 0.0245 | 0.0163 | 1.29 |
| Te a | 0.6306 | 0.1130 | 0.7113 | 0.0091 | 0.0171 | 0.0216 | 0.0160 | 1.26 |
| Te a | 0.1223 | 0.2021 | 0.1373 | 0.0116 | 0.0129 | 0.0147 | 0.0131 | 1.03 |
| Te a | 0.9181 | 0.2111 | 0.4236 | 0.0133 | 0.0153 | 0.0173 | 0.0153 | 1.21 |
| Te a | 0.4064 | 0.1278 | 0.4386 | 0.0113 | 0.0169 | 0.0197 | 0.0160 | 1.26 |
| Ce a | 0.5886 | 0.4543 | 0.8868 | 0.0050 | 0.0055 | 0.0192 | 0.0099 | 0.78 |
| Ce a | 0.0886 | 0.4762 | 0.7540 | 0.0053 | 0.0062 | 0.0154 | 0.0090 | 0.71 |
| Ce a | 0.0891 | 0.5084 | 0.4953 | 0.0052 | 0.0059 | 0.0184 | 0.0099 | 0.78 |
| Ce a | 0.5846 | 0.5088 | 0.1173 | 0.0051 | 0.0059 | 0.0146 | 0.0086 | 0.68 |
| Ce a | 0.5853 | 0.5195 | 0.3621 | 0.0054 | 0.0061 | 0.0148 | 0.0088 | 0.69 |
| Ce a | 0.0869 | 0.5407 | 0.2290 | 0.0051 | 0.0055 | 0.0203 | 0.0103 | 0.81 |
| Ce a | 0.0873 | 0.4800 | 0.0021 | 0.0052 | 0.0060 | 0.0139 | 0.0084 | 0.66 |
| Ce a | 0.5895 | 0.4892 | 0.6208 | 0.0052 | 0.0060 | 0.0160 | 0.0091 | 0.72 |

| T (K) | Mean U of F | Mean U of Zn | Mean U of Te | Mean U of Ce |
| --- | --- | --- | --- | --- |
| 0 | 0.0040 | 0.0027 | 0.0017 | 0.0013 |
| 100 | 0.0059 | 0.0070 | 0.0052 | 0.0033 |
| 200 | 0.0094 | 0.0131 | 0.0100 | 0.0062 |
| 300 | 0.0132 | 0.0194 | 0.0148 | 0.0092 |
| 400 | 0.0172 | 0.0257 | 0.0197 | 0.0122 |
| 600 | 0.0254 | 0.0385 | 0.0295 | 0.0183 |
| 900 | 0.0378 | 0.0576 | 0.0442 | 0.0274 |

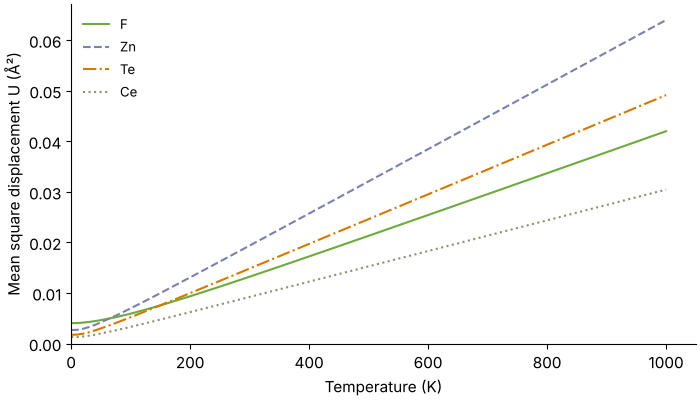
The harmonic mean square displacement along one direction in S5, averaged over directions and over each element's atoms. What remains at 0 K is zero-point motion.

#### The strongest X-ray line, worked through

For 0 3 0, d = 4.0351 Å, so 2θ = 22.01° and sin θ/λ = 0.1239 per Å. Each element's sum is over its atoms in the calculated cell of 60, and holds their phases and thermal factors.

| Element | f (electrons) | Sum, real part | Imaginary part |
| --- | --- | --- | --- |
| F | 7.97 | 0.979 | −0.161 |
| Zn | 27.08 | −5.413 | 0.240 |
| Te | 46.60 | −10.628 | 0.427 |
| Ce | 51.35 | −6.951 | 0.381 |

Adding f times each sum gives |F| = 992.0 electrons. The line's strength is |F|² times the number of equivalent reflections, 2, times the Lorentz and polarisation factor (1 + cos²2θ)/(sin²θ·cos θ) = 52.0. Neutrons have the same form without the factor 1 + cos²2θ.

#### Lines

From 2θ = 3.1° to 70°, 355 distinct reflections reach 1% of the strongest for X-rays or for neutrons. These are the 150 strongest. Reflections that overlap are listed apart.

| h k l | d (Å) | 2θ (°) | Equivalents | X-ray F (electrons) | X-ray strength (strongest = 100) | Neutron F (fm) | Neutron strength (strongest = 100) |
| --- | --- | --- | --- | --- | --- | --- | --- |
| 0 1 0 | 12.1053 | 7.30 | 2 | 26.3 | 0.7 | 58.1 | 100.0 |
| 0 1 −1 | 7.6329 | 11.58 | 2 | 86.4 | 2.8 | 20.4 | 4.9 |
| 0 2 1 | 6.6050 | 13.39 | 2 | 132.6 | 5.0 | 24.9 | 5.5 |
| 1 −1 0 | 6.2945 | 14.06 | 2 | 117.5 | 3.5 | 8.8 | 0.6 |
| 0 2 0 | 6.0526 | 14.62 | 2 | 190.6 | 8.6 | 56.6 | 23.9 |
| 1 −2 0 | 4.6778 | 18.96 | 2 | 88.0 | 1.1 | 35.2 | 5.5 |
| 1 2 0 | 4.6755 | 18.97 | 2 | 151.4 | 3.2 | 5.7 | 0.1 |
| 1 1 3 | 4.1088 | 21.61 | 2 | 182.4 | 3.5 | 29.7 | 3.1 |
| −1 1 3 | 4.0939 | 21.69 | 2 | 115.5 | 1.4 | 28.6 | 2.8 |
| 0 3 0 | 4.0351 | 22.01 | 2 | 992.0 | 100.0 | 120.6 | 48.7 |
| 1 2 3 | 3.9223 | 22.65 | 2 | 213.7 | 4.4 | 6.7 | 0.1 |
| 0 3 3 | 3.8870 | 22.86 | 2 | 202.6 | 3.9 | 33.3 | 3.5 |
| 1 0 −3 | 3.8470 | 23.10 | 2 | 338.5 | 10.5 | 26.3 | 2.1 |
| 0 1 −3 | 3.7675 | 23.60 | 2 | 287.0 | 7.2 | 43.7 | 5.6 |
| 2 0 0 | 3.6835 | 24.14 | 2 | 790.5 | 52.4 | 80.2 | 18.0 |
| 2 0 1 | 3.5581 | 25.01 | 2 | 211.8 | 3.5 | 19.9 | 1.0 |
| 1 −3 0 | 3.5397 | 25.14 | 2 | 252.2 | 4.9 | 17.4 | 0.8 |
| 1 3 0 | 3.5383 | 25.15 | 2 | 354.0 | 9.6 | 32.8 | 2.8 |
| 2 1 0 | 3.5234 | 25.26 | 2 | 103.0 | 0.8 | 43.2 | 4.8 |
| 2 1 1 | 3.5152 | 25.32 | 2 | 212.4 | 3.4 | 30.0 | 2.3 |
| −2 1 1 | 3.5096 | 25.36 | 2 | 269.9 | 5.5 | 28.5 | 2.1 |
| 1 −1 3 | 3.3588 | 26.52 | 2 | 211.5 | 3.1 | 29.9 | 2.1 |
| 0 3 4 | 3.3423 | 26.65 | 2 | 324.0 | 7.1 | 34.3 | 2.7 |
| 2 1 2 | 3.2938 | 27.05 | 2 | 297.9 | 5.9 | 40.6 | 3.7 |
| 1 1 4 | 3.2916 | 27.07 | 2 | 216.4 | 3.1 | 59.1 | 7.9 |
| −1 1 4 | 3.2812 | 27.16 | 2 | 698.4 | 31.9 | 24.9 | 1.4 |
| 1 2 4 | 3.2763 | 27.20 | 2 | 642.4 | 26.9 | 17.8 | 0.7 |
| −1 2 4 | 3.2664 | 27.28 | 2 | 64.8 | 0.3 | 80.7 | 14.4 |
| 2 2 0 | 3.1459 | 28.35 | 2 | 258.4 | 4.0 | 9.4 | 0.2 |
| −2 2 2 | 3.1101 | 28.68 | 2 | 269.7 | 4.2 | 29.5 | 1.8 |
| −1 3 4 | 3.0399 | 29.36 | 2 | 249.5 | 3.4 | 10.5 | 0.2 |
| 0 4 0 | 3.0263 | 29.49 | 2 | 81.8 | 0.4 | 69.6 | 9.3 |
| 0 1 −4 | 2.9695 | 30.07 | 2 | 270.9 | 3.9 | 76.8 | 10.9 |
| 2 1 3 | 2.9579 | 30.19 | 2 | 380.1 | 7.5 | 52.3 | 5.0 |
| 0 4 4 | 2.9152 | 30.64 | 2 | 359.4 | 6.5 | 78.1 | 10.9 |
| 2 2 3 | 2.8859 | 30.96 | 2 | 396.1 | 7.8 | 62.1 | 6.7 |
| −2 2 3 | 2.8760 | 31.07 | 2 | 263.1 | 3.4 | 48.1 | 4.0 |
| 2 0 3 | 2.8611 | 31.24 | 2 | 189.9 | 1.7 | 43.3 | 3.2 |
| 1 −2 3 | 2.8419 | 31.45 | 2 | 254.1 | 3.1 | 23.8 | 1.0 |
| 1 −4 0 | 2.7998 | 31.94 | 2 | 279.5 | 3.6 | 53.7 | 4.8 |
| 1 −1 4 | 2.7575 | 32.44 | 2 | 555.3 | 13.8 | 61.4 | 6.0 |
| 2 −3 0 | 2.7211 | 32.89 | 2 | 480.9 | 10.0 | 26.8 | 1.1 |
| 2 3 0 | 2.7198 | 32.91 | 2 | 483.5 | 10.1 | 21.1 | 0.7 |
| −1 4 4 | 2.7081 | 33.05 | 2 | 570.1 | 13.9 | 65.4 | 6.6 |
| −2 3 3 | 2.6699 | 33.54 | 2 | 472.5 | 9.3 | 73.1 | 8.0 |
| 0 5 3 | 2.6176 | 34.23 | 2 | 288.4 | 3.3 | 66.7 | 6.4 |
| 2 2 4 | 2.5980 | 34.49 | 2 | 143.8 | 0.8 | 49.3 | 3.5 |
| 0 2 −4 | 2.5524 | 35.13 | 2 | 109.0 | 0.4 | 56.9 | 4.5 |
| 0 3 −3 | 2.5443 | 35.25 | 2 | 420.4 | 6.6 | 92.7 | 11.8 |
| 0 5 4 | 2.5042 | 35.83 | 2 | 289.5 | 3.0 | 97.0 | 12.5 |
| 2 0 4 | 2.4996 | 35.90 | 2 | 340.9 | 4.2 | 112.2 | 16.7 |
| 2 0 −4 | 2.4901 | 36.04 | 2 | 243.2 | 2.1 | 91.8 | 11.1 |
| 2 3 4 | 2.4793 | 36.20 | 2 | 110.4 | 0.4 | 73.6 | 7.1 |
| −2 3 4 | 2.4711 | 36.33 | 2 | 170.7 | 1.0 | 88.4 | 10.1 |
| 1 5 3 | 2.4678 | 36.38 | 2 | 245.5 | 2.1 | 52.5 | 3.6 |
| −2 4 1 | 2.4342 | 36.90 | 2 | 367.9 | 4.6 | 45.9 | 2.7 |
| 1 −2 4 | 2.4141 | 37.22 | 2 | 307.1 | 3.1 | 49.6 | 3.1 |
| 1 2 −4 | 2.4095 | 37.29 | 2 | 582.3 | 11.2 | 100.0 | 12.4 |
| 2 4 3 | 2.4072 | 37.33 | 2 | 268.1 | 2.4 | 54.3 | 3.6 |
| 1 −3 3 | 2.4067 | 37.33 | 2 | 329.0 | 3.6 | 59.8 | 4.4 |
| 3 1 0 | 2.4064 | 37.34 | 2 | 114.0 | 0.4 | 67.7 | 5.7 |
| 1 3 −3 | 2.4031 | 37.39 | 2 | 468.8 | 7.2 | 84.2 | 8.7 |
| 1 5 4 | 2.3726 | 37.89 | 2 | 510.1 | 8.3 | 87.0 | 9.1 |
| 2 −2 3 | 2.3646 | 38.02 | 2 | 156.1 | 0.8 | 61.3 | 4.5 |
| 2 1 −4 | 2.3079 | 38.99 | 2 | 94.4 | 0.3 | 68.9 | 5.4 |
| 1 5 0 | 2.2997 | 39.14 | 2 | 404.8 | 4.9 | 104.4 | 12.4 |
| 2 4 4 | 2.2890 | 39.33 | 2 | 75.4 | 0.2 | 58.2 | 3.8 |
| −2 4 4 | 2.2828 | 39.44 | 2 | 31.2 | 0.0 | 73.9 | 6.1 |
| 3 −2 0 | 2.2759 | 39.57 | 2 | 410.9 | 4.9 | 158.7 | 28.0 |
| 3 2 0 | 2.2751 | 39.58 | 2 | 125.7 | 0.5 | 69.9 | 5.4 |
| 3 1 3 | 2.2022 | 40.95 | 2 | 397.6 | 4.2 | 77.6 | 6.3 |
| 3 2 3 | 2.1719 | 41.55 | 2 | 349.7 | 3.2 | 60.8 | 3.8 |
| 0 6 4 | 2.1571 | 41.84 | 2 | 456.6 | 5.3 | 24.1 | 0.6 |
| 3 0 −3 | 2.1545 | 41.90 | 2 | 408.2 | 4.2 | 62.5 | 3.9 |
| 0 4 −3 | 2.1469 | 42.05 | 2 | 441.3 | 4.9 | 44.6 | 2.0 |
| 2 5 3 | 2.1354 | 42.29 | 2 | 362.6 | 3.3 | 34.6 | 1.2 |
| 0 3 7 | 2.1095 | 42.84 | 2 | 529.0 | 6.8 | 100.6 | 9.8 |
| −1 6 3 | 2.1087 | 42.85 | 2 | 327.4 | 2.6 | 62.2 | 3.7 |
| 0 2 7 | 2.1085 | 42.86 | 2 | 637.7 | 9.8 | 127.3 | 15.6 |
| 1 −3 4 | 2.1067 | 42.89 | 2 | 305.2 | 2.2 | 72.1 | 5.0 |
| 3 −3 0 | 2.0982 | 43.08 | 2 | 246.1 | 1.4 | 112.4 | 12.1 |
| 3 3 0 | 2.0973 | 43.10 | 2 | 324.3 | 2.5 | 120.1 | 13.8 |
| 1 6 4 | 2.0712 | 43.67 | 2 | 334.2 | 2.6 | 73.1 | 5.0 |
| −1 6 4 | 2.0691 | 43.71 | 2 | 383.5 | 3.4 | 90.1 | 7.6 |
| 3 1 4 | 2.0450 | 44.26 | 2 | 319.1 | 2.3 | 62.7 | 3.6 |
| 3 2 4 | 2.0412 | 44.34 | 2 | 802.3 | 14.4 | 155.9 | 22.1 |
| −3 1 4 | 2.0375 | 44.43 | 2 | 933.4 | 19.4 | 186.2 | 31.4 |
| 1 3 7 | 2.0300 | 44.60 | 2 | 394.9 | 3.4 | 70.4 | 4.5 |
| 1 2 7 | 2.0292 | 44.62 | 2 | 304.5 | 2.0 | 61.8 | 3.4 |
| −1 2 7 | 2.0249 | 44.72 | 2 | 315.5 | 2.2 | 58.2 | 3.0 |
| 2 5 0 | 2.0227 | 44.77 | 2 | 370.9 | 3.0 | 65.2 | 3.8 |
| 3 −3 1 | 2.0118 | 45.03 | 2 | 191.8 | 0.8 | 58.8 | 3.1 |
| −3 3 4 | 1.9758 | 45.89 | 2 | 216.7 | 1.0 | 62.5 | 3.3 |
| 3 4 1 | 1.9584 | 46.32 | 2 | 282.6 | 1.6 | 82.7 | 5.8 |
| −3 4 1 | 1.9577 | 46.34 | 2 | 239.4 | 1.2 | 68.1 | 3.9 |
| −3 4 3 | 1.9403 | 46.78 | 2 | 267.2 | 1.4 | 58.9 | 2.9 |
| 3 −2 3 | 1.9219 | 47.26 | 2 | 429.5 | 3.6 | 74.9 | 4.6 |
| 0 4 −4 | 1.9082 | 47.62 | 2 | 349.0 | 2.3 | 120.2 | 11.6 |
| 3 −4 0 | 1.9073 | 47.64 | 2 | 406.9 | 3.2 | 29.7 | 0.7 |
| 3 4 0 | 1.9064 | 47.66 | 2 | 214.0 | 0.9 | 87.9 | 6.2 |
| 3 −1 4 | 1.8956 | 47.95 | 2 | 618.1 | 7.2 | 125.7 | 12.6 |
| 3 1 −4 | 1.8892 | 48.13 | 2 | 304.1 | 1.7 | 73.5 | 4.3 |
| 2 −3 4 | 1.8889 | 48.13 | 2 | 374.9 | 2.6 | 94.4 | 7.0 |
| 0 7 3 | 1.8888 | 48.14 | 2 | 223.8 | 0.9 | 84.1 | 5.6 |
| −2 6 3 | 1.8887 | 48.14 | 2 | 425.4 | 3.4 | 89.1 | 6.3 |
| 2 3 −4 | 1.8844 | 48.26 | 2 | 252.0 | 1.2 | 62.4 | 3.1 |
| 3 4 4 | 1.8807 | 48.36 | 2 | 303.9 | 1.7 | 78.0 | 4.8 |
| 0 7 4 | 1.8764 | 48.47 | 2 | 522.1 | 5.0 | 149.4 | 17.4 |
| −3 4 4 | 1.8755 | 48.50 | 2 | 612.4 | 6.9 | 129.0 | 13.0 |
| −2 6 4 | 1.8599 | 48.93 | 2 | 275.5 | 1.4 | 76.1 | 4.4 |
| 2 −4 3 | 1.8566 | 49.03 | 2 | 295.0 | 1.6 | 71.8 | 3.9 |
| 0 3 8 | 1.8520 | 49.15 | 2 | 495.7 | 4.4 | 164.5 | 20.6 |
| 0 5 −3 | 1.8471 | 49.29 | 2 | 340.1 | 2.0 | 103.4 | 8.1 |
| 4 0 0 | 1.8417 | 49.45 | 2 | 399.6 | 2.8 | 65.9 | 3.3 |
| 0 2 8 | 1.8360 | 49.61 | 2 | 423.9 | 3.1 | 136.9 | 14.1 |
| 0 7 5 | 1.8301 | 49.78 | 2 | 319.9 | 1.8 | 89.3 | 5.9 |
| 0 4 8 | 1.8255 | 49.92 | 2 | 351.3 | 2.1 | 115.3 | 9.9 |
| 4 1 0 | 1.8206 | 50.06 | 2 | 687.3 | 8.0 | 111.1 | 9.1 |
| 0 6 7 | 1.8078 | 50.44 | 2 | 304.4 | 1.5 | 68.5 | 3.4 |
| 0 1 −7 | 1.8034 | 50.57 | 2 | 565.0 | 5.3 | 94.7 | 6.5 |
| 3 5 3 | 1.7924 | 50.90 | 2 | 242.1 | 1.0 | 67.9 | 3.3 |
| 0 1 8 | 1.7805 | 51.27 | 2 | 322.8 | 1.7 | 81.1 | 4.7 |
| 3 −2 4 | 1.7723 | 51.52 | 2 | 325.0 | 1.7 | 72.4 | 3.7 |
| 3 2 −4 | 1.7669 | 51.69 | 2 | 602.2 | 5.7 | 126.5 | 11.2 |
| 3 3 −3 | 1.7648 | 51.76 | 2 | 475.2 | 3.6 | 93.6 | 6.1 |
| 4 −2 0 | 1.7622 | 51.84 | 2 | 602.2 | 5.7 | 85.6 | 5.1 |
| 0 5 8 | 1.7616 | 51.86 | 2 | 299.2 | 1.4 | 69.2 | 3.3 |
| 3 5 4 | 1.7553 | 52.06 | 2 | 591.5 | 5.4 | 125.3 | 10.9 |
| 3 −5 0 | 1.7245 | 53.06 | 2 | 385.6 | 2.2 | 96.2 | 6.2 |
| 2 7 1 | 1.6239 | 56.63 | 2 | 277.5 | 1.0 | 79.7 | 3.8 |
| 0 6 −3 | 1.6161 | 56.93 | 2 | 306.7 | 1.2 | 73.6 | 3.3 |
| −3 4 7 | 1.5705 | 58.75 | 2 | 370.0 | 1.6 | 80.9 | 3.7 |
| 2 −7 0 | 1.5657 | 58.94 | 2 | 390.9 | 1.8 | 95.8 | 5.2 |
| 3 6 0 | 1.5585 | 59.24 | 2 | 405.7 | 1.9 | 93.4 | 4.9 |
| 2 −7 1 | 1.4948 | 62.04 | 2 | 223.4 | 0.5 | 82.8 | 3.6 |
| 1 3 −7 | 1.4912 | 62.21 | 2 | 337.9 | 1.2 | 93.8 | 4.6 |
| 3 −1 7 | 1.4561 | 63.88 | 2 | 272.4 | 0.7 | 89.8 | 4.1 |
| −3 6 7 | 1.4537 | 64.00 | 2 | 320.3 | 1.0 | 84.6 | 3.6 |
| 2 8 1 | 1.4484 | 64.26 | 2 | 241.0 | 0.6 | 81.6 | 3.3 |
| 3 1 8 | 1.4442 | 64.47 | 2 | 219.7 | 0.5 | 110.4 | 6.1 |
| 0 7 −3 | 1.4340 | 64.98 | 2 | 291.0 | 0.8 | 77.0 | 2.9 |
| 3 5 8 | 1.4338 | 64.99 | 2 | 74.4 | 0.1 | 78.9 | 3.1 |
| 1 8 8 | 1.4306 | 65.15 | 2 | 175.2 | 0.3 | 75.5 | 2.8 |
| −3 5 8 | 1.4290 | 65.24 | 2 | 59.1 | 0.0 | 78.9 | 3.0 |
| 3 0 8 | 1.3978 | 66.88 | 2 | 80.2 | 0.1 | 88.1 | 3.7 |
| 3 0 −8 | 1.3928 | 67.15 | 2 | 126.5 | 0.1 | 96.2 | 4.4 |
| 3 6 8 | 1.3837 | 67.65 | 2 | 268.1 | 0.6 | 115.0 | 6.2 |
| −3 6 8 | 1.3794 | 67.89 | 2 | 240.9 | 0.5 | 116.3 | 6.3 |
| 3 2 −7 | 1.3739 | 68.20 | 2 | 260.8 | 0.6 | 87.5 | 3.5 |
| −5 2 4 | 1.3645 | 68.74 | 2 | 29.7 | 0.0 | 91.6 | 3.8 |

### Limits

As a test, six supercells were drawn from the harmonic phonons' own distribution of displacements, with zero-point motion. This is the rms force that the harmonic constants miss in them, as a share of the whole, at the first of 100, 300 and 600 K where it passes 40%. The test's supercell is smaller than the phonons', and has harmonic constants of its own. A large share need not shift an element's mean frequency much.

| T (K) | All atoms of S5 | F | Zn | Te | Ce |
| --- | --- | --- | --- | --- | --- |
| 600 | 49% | 39% | 64% | 54% | 39% |

Texture, absorption, anomalous scattering and diffuse scattering are left out. The neutron pattern is the nuclei's alone, with no magnetic lines. In S5 49% of the rms force at 600 K isn't harmonic, so its values at that temperature and above are rough. No separate long-range electric term is added to the phonons, so the splitting of longitudinal from transverse optical modes is missing at Γ and rough near it.

## Local structure and the atoms' vibrations of polymorph S5

The phonons here are calculated in the learned interatomic potential that was used for the structure search.

Total scattering and X-ray absorption fine structure see distances between atoms, blurred by vibration. Neighbours tend to move together, so the blur is less than their separate motions would give. For two atoms joined by the unit vector d, the mean square relative displacement is σ² = d·U₁·d + d·U₂·d − 2⟨(d·u₁)(d·u₂)⟩, where U is an atom's own mean square displacement and the last term is summed over all the phonons with their phases.

### Polymorph S5

The phonons are the learned potential's, from a supercell of 1980 atoms and a mesh of 10×6×6 wave vectors. Distances are those of its static structure, with no thermal expansion.

#### Near contacts

Each row is a set of contacts that symmetry makes equal, in the first shell of its two elements. Two elements are listed if their shortest distance is within 1.25 times the larger of their nearest-neighbour distances. A shell ends at the widest gap in their distances that begins within 1.35 times the shortest. σ² is in Å². The last column is the share of the two atoms' separate motion at 300 K that their moving together removes.

| Pair | Length (Å) | In the primitive cell | σ² at 20 K | σ² at 100 K | σ² at 200 K | σ² at 300 K | σ² at 450 K | σ² at 600 K | Correlation |
| --- | --- | --- | --- | --- | --- | --- | --- | --- | --- |
| F–F | 2.593 | 1 | 0.0057 | 0.0061 | 0.0077 | 0.0100 | 0.0138 | 0.0179 | 61% |
| F–F | 2.596 | 1 | 0.0057 | 0.0060 | 0.0075 | 0.0097 | 0.0134 | 0.0174 | 61% |
| F–F | 2.603 | 1 | 0.0056 | 0.0059 | 0.0074 | 0.0095 | 0.0132 | 0.0171 | 59% |
| F–F | 2.612 | 1 | 0.0056 | 0.0059 | 0.0074 | 0.0096 | 0.0132 | 0.0171 | 59% |
| F–F | 2.618 | 1 | 0.0059 | 0.0062 | 0.0079 | 0.0102 | 0.0142 | 0.0184 | 60% |
| F–F | 2.623 | 1 | 0.0058 | 0.0061 | 0.0077 | 0.0100 | 0.0140 | 0.0181 | 59% |
| F–F | 2.624 | 1 | 0.0059 | 0.0062 | 0.0079 | 0.0103 | 0.0143 | 0.0186 | 61% |
| F–F | 2.634 | 1 | 0.0059 | 0.0063 | 0.0079 | 0.0103 | 0.0143 | 0.0186 | 60% |
| F–F | 2.644 | 1 | 0.0060 | 0.0063 | 0.0081 | 0.0105 | 0.0147 | 0.0190 | 59% |
| F–F | 2.645 | 1 | 0.0060 | 0.0064 | 0.0082 | 0.0107 | 0.0149 | 0.0194 | 68% |
| F–F | 2.650 | 1 | 0.0059 | 0.0063 | 0.0080 | 0.0105 | 0.0146 | 0.0190 | 57% |
| F–F | 2.650 | 1 | 0.0054 | 0.0057 | 0.0070 | 0.0089 | 0.0123 | 0.0159 | 50% |
| F–F | 2.652 | 1 | 0.0053 | 0.0057 | 0.0071 | 0.0090 | 0.0125 | 0.0161 | 49% |
| F–F | 2.655 | 1 | 0.0061 | 0.0065 | 0.0085 | 0.0111 | 0.0155 | 0.0202 | 63% |
| F–F | 2.660 | 1 | 0.0062 | 0.0066 | 0.0085 | 0.0111 | 0.0156 | 0.0203 | 58% |
| F–F | 2.660 | 1 | 0.0061 | 0.0065 | 0.0084 | 0.0110 | 0.0153 | 0.0199 | 65% |
| F–F | 2.661 | 1 | 0.0061 | 0.0065 | 0.0084 | 0.0111 | 0.0155 | 0.0201 | 66% |
| F–F | 2.664 | 1 | 0.0060 | 0.0065 | 0.0083 | 0.0109 | 0.0152 | 0.0198 | 60% |
| F–F | 2.664 | 1 | 0.0062 | 0.0066 | 0.0085 | 0.0112 | 0.0156 | 0.0203 | 59% |
| F–F | 2.664 | 1 | 0.0060 | 0.0065 | 0.0084 | 0.0110 | 0.0153 | 0.0199 | 66% |
| F–F | 2.666 | 1 | 0.0061 | 0.0066 | 0.0085 | 0.0112 | 0.0157 | 0.0204 | 62% |
| F–F | 2.667 | 1 | 0.0061 | 0.0065 | 0.0083 | 0.0109 | 0.0152 | 0.0197 | 60% |
| F–F | 2.668 | 1 | 0.0055 | 0.0058 | 0.0072 | 0.0093 | 0.0128 | 0.0166 | 49% |
| F–F | 2.671 | 1 | 0.0062 | 0.0066 | 0.0086 | 0.0114 | 0.0159 | 0.0207 | 63% |
| F–F | 2.674 | 1 | 0.0054 | 0.0058 | 0.0072 | 0.0092 | 0.0127 | 0.0164 | 48% |
| F–F | 2.678 | 1 | 0.0062 | 0.0067 | 0.0087 | 0.0115 | 0.0162 | 0.0210 | 62% |
| F–F | 2.681 | 1 | 0.0063 | 0.0068 | 0.0088 | 0.0116 | 0.0162 | 0.0211 | 57% |
| F–F | 2.682 | 1 | 0.0061 | 0.0066 | 0.0084 | 0.0111 | 0.0155 | 0.0201 | 57% |
| F–F | 2.688 | 1 | 0.0059 | 0.0065 | 0.0084 | 0.0110 | 0.0154 | 0.0200 | 57% |
| F–F | 2.692 | 1 | 0.0063 | 0.0068 | 0.0089 | 0.0117 | 0.0164 | 0.0214 | 57% |
| F–F | 2.714 | 1 | 0.0063 | 0.0068 | 0.0090 | 0.0119 | 0.0167 | 0.0217 | 62% |
| F–F | 2.714 | 1 | 0.0063 | 0.0068 | 0.0090 | 0.0119 | 0.0167 | 0.0218 | 61% |
| F–F | 2.724 | 1 | 0.0061 | 0.0067 | 0.0088 | 0.0117 | 0.0164 | 0.0213 | 57% |
| F–F | 2.725 | 1 | 0.0057 | 0.0062 | 0.0079 | 0.0104 | 0.0144 | 0.0187 | 44% |
| F–F | 2.726 | 1 | 0.0064 | 0.0070 | 0.0093 | 0.0123 | 0.0173 | 0.0226 | 62% |
| F–F | 2.745 | 1 | 0.0058 | 0.0063 | 0.0081 | 0.0106 | 0.0149 | 0.0193 | 44% |
| F–F | 2.750 | 1 | 0.0063 | 0.0069 | 0.0091 | 0.0120 | 0.0169 | 0.0221 | 56% |
| F–F | 2.760 | 1 | 0.0058 | 0.0062 | 0.0080 | 0.0104 | 0.0145 | 0.0188 | 45% |
| F–F | 2.771 | 1 | 0.0057 | 0.0062 | 0.0079 | 0.0104 | 0.0144 | 0.0187 | 44% |
| F–F | 2.775 | 1 | 0.0064 | 0.0070 | 0.0093 | 0.0124 | 0.0175 | 0.0228 | 57% |
| F–F | 2.868 | 1 | 0.0071 | 0.0084 | 0.0120 | 0.0164 | 0.0235 | 0.0308 | 36% |
| F–F | 2.914 | 1 | 0.0075 | 0.0091 | 0.0132 | 0.0182 | 0.0261 | 0.0343 | 30% |
| F–F | 2.920 | 1 | 0.0074 | 0.0088 | 0.0128 | 0.0177 | 0.0254 | 0.0333 | 34% |
| F–F | 2.934 | 1 | 0.0074 | 0.0087 | 0.0125 | 0.0171 | 0.0246 | 0.0322 | 35% |
| F–F | 2.950 | 1 | 0.0076 | 0.0092 | 0.0135 | 0.0186 | 0.0268 | 0.0352 | 28% |
| F–F | 2.953 | 1 | 0.0076 | 0.0090 | 0.0132 | 0.0182 | 0.0261 | 0.0343 | 33% |
| F–F | 2.953 | 1 | 0.0074 | 0.0089 | 0.0129 | 0.0178 | 0.0256 | 0.0335 | 32% |
| F–F | 2.983 | 1 | 0.0077 | 0.0093 | 0.0137 | 0.0189 | 0.0272 | 0.0357 | 28% |
| F–F | 2.988 | 1 | 0.0078 | 0.0094 | 0.0137 | 0.0189 | 0.0273 | 0.0358 | 29% |
| F–F | 2.992 | 1 | 0.0080 | 0.0097 | 0.0143 | 0.0198 | 0.0286 | 0.0376 | 33% |
| F–F | 2.993 | 1 | 0.0078 | 0.0094 | 0.0139 | 0.0192 | 0.0277 | 0.0364 | 33% |
| F–F | 2.995 | 1 | 0.0077 | 0.0094 | 0.0139 | 0.0192 | 0.0277 | 0.0365 | 31% |
| F–F | 2.999 | 1 | 0.0078 | 0.0096 | 0.0143 | 0.0198 | 0.0286 | 0.0376 | 32% |
| F–F | 3.002 | 1 | 0.0078 | 0.0096 | 0.0143 | 0.0198 | 0.0286 | 0.0376 | 32% |
| F–F | 3.019 | 1 | 0.0079 | 0.0095 | 0.0140 | 0.0193 | 0.0279 | 0.0366 | 29% |
| F–F | 3.022 | 1 | 0.0079 | 0.0096 | 0.0142 | 0.0197 | 0.0283 | 0.0373 | 26% |
| F–F | 3.038 | 1 | 0.0079 | 0.0098 | 0.0146 | 0.0203 | 0.0293 | 0.0385 | 27% |
| F–F | 3.041 | 1 | 0.0078 | 0.0099 | 0.0149 | 0.0208 | 0.0300 | 0.0395 | 27% |
| F–F | 3.050 | 1 | 0.0077 | 0.0095 | 0.0142 | 0.0196 | 0.0283 | 0.0372 | 25% |
| F–F | 3.053 | 1 | 0.0079 | 0.0098 | 0.0148 | 0.0205 | 0.0297 | 0.0391 | 28% |
| F–F | 3.062 | 1 | 0.0079 | 0.0098 | 0.0148 | 0.0205 | 0.0297 | 0.0390 | 28% |
| F–F | 3.063 | 1 | 0.0079 | 0.0096 | 0.0141 | 0.0196 | 0.0282 | 0.0371 | 24% |
| F–F | 3.079 | 1 | 0.0077 | 0.0093 | 0.0137 | 0.0190 | 0.0273 | 0.0359 | 25% |
| F–F | 3.082 | 1 | 0.0079 | 0.0100 | 0.0151 | 0.0211 | 0.0305 | 0.0402 | 26% |
| F–F | 3.102 | 1 | 0.0080 | 0.0097 | 0.0144 | 0.0200 | 0.0288 | 0.0379 | 23% |
| F–F | 3.149 | 1 | 0.0077 | 0.0094 | 0.0139 | 0.0192 | 0.0277 | 0.0363 | 23% |
| F–F | 3.195 | 1 | 0.0080 | 0.0098 | 0.0146 | 0.0203 | 0.0292 | 0.0385 | 22% |
| F–F | 3.200 | 1 | 0.0080 | 0.0098 | 0.0146 | 0.0202 | 0.0292 | 0.0384 | 21% |
| F–F | 3.203 | 1 | 0.0080 | 0.0098 | 0.0145 | 0.0202 | 0.0291 | 0.0383 | 24% |
| F–F | 3.236 | 1 | 0.0080 | 0.0098 | 0.0147 | 0.0204 | 0.0294 | 0.0387 | 21% |
| F–F | 3.247 | 1 | 0.0079 | 0.0097 | 0.0145 | 0.0201 | 0.0290 | 0.0382 | 21% |
| F–F | 3.317 | 1 | 0.0080 | 0.0099 | 0.0147 | 0.0204 | 0.0295 | 0.0388 | 19% |
| Zn–F | 2.082 | 1 | 0.0043 | 0.0050 | 0.0069 | 0.0093 | 0.0133 | 0.0174 | 66% |
| Zn–F | 2.108 | 1 | 0.0047 | 0.0056 | 0.0081 | 0.0112 | 0.0160 | 0.0210 | 60% |
| Zn–F | 2.113 | 1 | 0.0049 | 0.0060 | 0.0088 | 0.0121 | 0.0174 | 0.0229 | 58% |
| Zn–F | 2.152 | 1 | 0.0056 | 0.0073 | 0.0113 | 0.0159 | 0.0231 | 0.0305 | 50% |
| Te–F | 3.173 | 1 | 0.0053 | 0.0073 | 0.0116 | 0.0164 | 0.0240 | 0.0317 | 49% |
| Te–F | 3.193 | 1 | 0.0051 | 0.0077 | 0.0127 | 0.0181 | 0.0265 | 0.0350 | 40% |
| Te–F | 3.268 | 1 | 0.0047 | 0.0065 | 0.0101 | 0.0142 | 0.0206 | 0.0272 | 41% |
| Te–F | 3.329 | 1 | 0.0048 | 0.0067 | 0.0104 | 0.0147 | 0.0214 | 0.0283 | 39% |
| Te–F | 3.379 | 1 | 0.0054 | 0.0082 | 0.0134 | 0.0191 | 0.0280 | 0.0370 | 29% |
| Te–F | 3.404 | 1 | 0.0050 | 0.0070 | 0.0112 | 0.0159 | 0.0231 | 0.0306 | 39% |
| Te–F | 3.412 | 1 | 0.0051 | 0.0073 | 0.0117 | 0.0166 | 0.0242 | 0.0320 | 38% |
| Te–F | 3.415 | 1 | 0.0050 | 0.0073 | 0.0116 | 0.0165 | 0.0241 | 0.0319 | 38% |
| Te–F | 3.425 | 1 | 0.0056 | 0.0090 | 0.0151 | 0.0218 | 0.0320 | 0.0423 | 34% |
| Te–F | 3.427 | 1 | 0.0050 | 0.0074 | 0.0120 | 0.0171 | 0.0250 | 0.0330 | 34% |
| Te–F | 3.461 | 1 | 0.0052 | 0.0075 | 0.0120 | 0.0170 | 0.0248 | 0.0328 | 35% |
| Te–F | 3.469 | 1 | 0.0050 | 0.0071 | 0.0113 | 0.0160 | 0.0233 | 0.0308 | 36% |
| Te–F | 3.484 | 1 | 0.0048 | 0.0068 | 0.0108 | 0.0152 | 0.0222 | 0.0293 | 43% |
| Te–F | 3.490 | 1 | 0.0046 | 0.0066 | 0.0105 | 0.0148 | 0.0216 | 0.0285 | 43% |
| Te–F | 3.492 | 1 | 0.0054 | 0.0085 | 0.0140 | 0.0201 | 0.0295 | 0.0390 | 32% |
| Te–F | 3.506 | 1 | 0.0057 | 0.0090 | 0.0150 | 0.0215 | 0.0316 | 0.0418 | 26% |
| Te–F | 3.520 | 1 | 0.0062 | 0.0101 | 0.0171 | 0.0248 | 0.0365 | 0.0483 | 18% |
| Te–F | 3.537 | 1 | 0.0052 | 0.0078 | 0.0126 | 0.0180 | 0.0264 | 0.0349 | 30% |
| Te–F | 3.553 | 1 | 0.0054 | 0.0084 | 0.0139 | 0.0199 | 0.0293 | 0.0387 | 27% |
| Te–F | 3.553 | 1 | 0.0053 | 0.0076 | 0.0123 | 0.0175 | 0.0257 | 0.0339 | 33% |
| Te–F | 3.560 | 1 | 0.0054 | 0.0082 | 0.0136 | 0.0194 | 0.0284 | 0.0376 | 33% |
| Te–F | 3.578 | 1 | 0.0057 | 0.0111 | 0.0195 | 0.0284 | 0.0420 | 0.0556 | 19% |
| Te–F | 3.602 | 1 | 0.0057 | 0.0112 | 0.0197 | 0.0286 | 0.0423 | 0.0561 | 18% |
| Te–F | 3.608 | 1 | 0.0050 | 0.0070 | 0.0110 | 0.0156 | 0.0228 | 0.0300 | 41% |
| Te–F | 3.612 | 1 | 0.0053 | 0.0081 | 0.0132 | 0.0188 | 0.0276 | 0.0365 | 32% |
| Te–F | 3.613 | 1 | 0.0050 | 0.0071 | 0.0112 | 0.0159 | 0.0232 | 0.0306 | 39% |
| Te–F | 3.616 | 1 | 0.0051 | 0.0085 | 0.0142 | 0.0204 | 0.0299 | 0.0395 | 38% |
| Te–F | 3.619 | 1 | 0.0054 | 0.0081 | 0.0133 | 0.0190 | 0.0279 | 0.0369 | 32% |
| Te–F | 3.631 | 1 | 0.0059 | 0.0112 | 0.0197 | 0.0286 | 0.0422 | 0.0560 | 16% |
| Te–F | 3.641 | 1 | 0.0054 | 0.0081 | 0.0133 | 0.0190 | 0.0278 | 0.0368 | 30% |
| Te–F | 3.647 | 1 | 0.0055 | 0.0083 | 0.0137 | 0.0195 | 0.0286 | 0.0379 | 28% |
| Te–F | 3.648 | 1 | 0.0049 | 0.0072 | 0.0115 | 0.0163 | 0.0238 | 0.0315 | 38% |
| Te–F | 3.678 | 1 | 0.0057 | 0.0092 | 0.0155 | 0.0223 | 0.0327 | 0.0433 | 25% |
| Te–F | 3.684 | 1 | 0.0054 | 0.0082 | 0.0134 | 0.0192 | 0.0281 | 0.0371 | 27% |
| Te–F | 3.684 | 1 | 0.0050 | 0.0079 | 0.0131 | 0.0186 | 0.0273 | 0.0361 | 36% |
| Te–F | 3.699 | 1 | 0.0056 | 0.0076 | 0.0122 | 0.0174 | 0.0254 | 0.0336 | 37% |
| Te–F | 3.700 | 1 | 0.0048 | 0.0072 | 0.0116 | 0.0164 | 0.0240 | 0.0317 | 34% |
| Te–F | 3.706 | 1 | 0.0055 | 0.0076 | 0.0121 | 0.0173 | 0.0252 | 0.0333 | 39% |
| Te–F | 3.710 | 1 | 0.0064 | 0.0113 | 0.0196 | 0.0285 | 0.0421 | 0.0558 | 18% |
| Te–F | 3.728 | 1 | 0.0056 | 0.0077 | 0.0123 | 0.0175 | 0.0255 | 0.0337 | 39% |
| Te–F | 3.772 | 1 | 0.0071 | 0.0142 | 0.0253 | 0.0370 | 0.0548 | 0.0727 | 16% |
| Te–F | 3.779 | 1 | 0.0059 | 0.0119 | 0.0211 | 0.0308 | 0.0455 | 0.0604 | 13% |
| Te–F | 3.802 | 1 | 0.0058 | 0.0080 | 0.0128 | 0.0183 | 0.0268 | 0.0354 | 38% |
| Te–F | 3.824 | 1 | 0.0072 | 0.0121 | 0.0211 | 0.0307 | 0.0454 | 0.0602 | 10% |
| Te–F | 3.868 | 1 | 0.0060 | 0.0103 | 0.0176 | 0.0254 | 0.0374 | 0.0496 | 20% |
| Te–F | 3.883 | 1 | 0.0060 | 0.0124 | 0.0221 | 0.0322 | 0.0477 | 0.0633 | 12% |
| Te–F | 3.897 | 1 | 0.0062 | 0.0109 | 0.0188 | 0.0272 | 0.0401 | 0.0532 | 15% |
| Te–F | 3.907 | 1 | 0.0065 | 0.0122 | 0.0215 | 0.0313 | 0.0463 | 0.0614 | 15% |
| Te–F | 3.966 | 1 | 0.0075 | 0.0131 | 0.0231 | 0.0336 | 0.0498 | 0.0661 | 7% |
| Te–F | 3.971 | 1 | 0.0061 | 0.0107 | 0.0185 | 0.0269 | 0.0397 | 0.0526 | 11% |
| Te–F | 3.991 | 1 | 0.0064 | 0.0115 | 0.0200 | 0.0291 | 0.0430 | 0.0570 | 13% |
| Te–F | 4.014 | 1 | 0.0066 | 0.0119 | 0.0209 | 0.0304 | 0.0450 | 0.0596 | 6% |
| Te–F | 4.032 | 1 | 0.0068 | 0.0142 | 0.0255 | 0.0373 | 0.0553 | 0.0735 | 4% |
| Te–F | 4.048 | 1 | 0.0063 | 0.0111 | 0.0193 | 0.0280 | 0.0413 | 0.0547 | 12% |
| Te–F | 4.057 | 1 | 0.0065 | 0.0115 | 0.0200 | 0.0290 | 0.0428 | 0.0568 | 14% |
| Ce–F | 2.268 | 1 | 0.0029 | 0.0030 | 0.0035 | 0.0044 | 0.0060 | 0.0077 | 79% |
| Ce–F | 2.284 | 1 | 0.0030 | 0.0031 | 0.0037 | 0.0047 | 0.0064 | 0.0082 | 78% |
| Ce–F | 2.302 | 1 | 0.0031 | 0.0032 | 0.0039 | 0.0050 | 0.0069 | 0.0089 | 77% |
| Ce–F | 2.311 | 1 | 0.0032 | 0.0033 | 0.0041 | 0.0053 | 0.0073 | 0.0094 | 75% |
| Ce–F | 2.312 | 1 | 0.0032 | 0.0034 | 0.0041 | 0.0053 | 0.0073 | 0.0095 | 76% |
| Ce–F | 2.312 | 1 | 0.0032 | 0.0033 | 0.0041 | 0.0052 | 0.0072 | 0.0093 | 76% |
| Ce–F | 2.313 | 1 | 0.0032 | 0.0034 | 0.0042 | 0.0054 | 0.0074 | 0.0096 | 78% |
| Ce–F | 2.321 | 1 | 0.0033 | 0.0034 | 0.0043 | 0.0055 | 0.0077 | 0.0099 | 74% |
| Ce–F | 2.383 | 1 | 0.0034 | 0.0036 | 0.0047 | 0.0061 | 0.0085 | 0.0110 | 61% |
| Ce–F | 2.391 | 1 | 0.0036 | 0.0038 | 0.0050 | 0.0066 | 0.0093 | 0.0121 | 62% |
| Ce–F | 2.394 | 1 | 0.0035 | 0.0037 | 0.0048 | 0.0064 | 0.0089 | 0.0116 | 65% |
| Ce–F | 2.394 | 1 | 0.0035 | 0.0037 | 0.0049 | 0.0064 | 0.0089 | 0.0116 | 59% |
| Ce–F | 2.399 | 1 | 0.0036 | 0.0038 | 0.0050 | 0.0066 | 0.0093 | 0.0121 | 60% |
| Ce–F | 2.404 | 1 | 0.0037 | 0.0040 | 0.0053 | 0.0070 | 0.0098 | 0.0128 | 64% |
| Ce–F | 2.406 | 1 | 0.0036 | 0.0039 | 0.0052 | 0.0068 | 0.0096 | 0.0125 | 62% |
| Ce–F | 2.407 | 1 | 0.0036 | 0.0039 | 0.0050 | 0.0067 | 0.0093 | 0.0122 | 60% |
| Ce–F | 2.408 | 1 | 0.0037 | 0.0040 | 0.0054 | 0.0071 | 0.0101 | 0.0131 | 64% |
| Ce–F | 2.409 | 1 | 0.0037 | 0.0040 | 0.0052 | 0.0070 | 0.0098 | 0.0128 | 61% |
| Ce–F | 2.413 | 1 | 0.0036 | 0.0039 | 0.0051 | 0.0068 | 0.0095 | 0.0124 | 60% |
| Ce–F | 2.415 | 1 | 0.0035 | 0.0038 | 0.0049 | 0.0065 | 0.0091 | 0.0118 | 61% |
| Ce–F | 2.415 | 1 | 0.0038 | 0.0041 | 0.0055 | 0.0074 | 0.0104 | 0.0136 | 67% |
| Ce–F | 2.422 | 1 | 0.0035 | 0.0038 | 0.0051 | 0.0067 | 0.0094 | 0.0122 | 59% |
| Ce–F | 2.423 | 1 | 0.0038 | 0.0041 | 0.0056 | 0.0074 | 0.0105 | 0.0137 | 60% |
| Ce–F | 2.424 | 1 | 0.0036 | 0.0039 | 0.0052 | 0.0069 | 0.0097 | 0.0127 | 56% |
| Ce–F | 2.426 | 1 | 0.0036 | 0.0039 | 0.0052 | 0.0069 | 0.0097 | 0.0126 | 57% |
| Ce–F | 2.426 | 1 | 0.0038 | 0.0042 | 0.0057 | 0.0077 | 0.0108 | 0.0141 | 55% |
| Ce–F | 2.426 | 1 | 0.0038 | 0.0042 | 0.0057 | 0.0076 | 0.0108 | 0.0140 | 61% |
| Ce–F | 2.429 | 1 | 0.0038 | 0.0041 | 0.0055 | 0.0073 | 0.0104 | 0.0135 | 58% |
| Ce–F | 2.434 | 1 | 0.0039 | 0.0043 | 0.0058 | 0.0078 | 0.0110 | 0.0144 | 59% |
| Ce–F | 2.437 | 1 | 0.0038 | 0.0041 | 0.0056 | 0.0075 | 0.0105 | 0.0137 | 56% |
| Ce–F | 2.438 | 1 | 0.0039 | 0.0043 | 0.0059 | 0.0079 | 0.0112 | 0.0147 | 64% |
| Ce–F | 2.439 | 1 | 0.0038 | 0.0041 | 0.0056 | 0.0075 | 0.0106 | 0.0138 | 55% |
| Ce–F | 2.439 | 1 | 0.0038 | 0.0042 | 0.0057 | 0.0076 | 0.0108 | 0.0141 | 57% |
| Ce–F | 2.440 | 1 | 0.0039 | 0.0043 | 0.0058 | 0.0078 | 0.0111 | 0.0145 | 57% |
| Ce–F | 2.441 | 1 | 0.0039 | 0.0043 | 0.0058 | 0.0078 | 0.0110 | 0.0143 | 63% |
| Ce–F | 2.442 | 1 | 0.0040 | 0.0044 | 0.0059 | 0.0080 | 0.0113 | 0.0148 | 55% |
| Ce–F | 2.443 | 1 | 0.0038 | 0.0042 | 0.0057 | 0.0076 | 0.0108 | 0.0141 | 56% |
| Ce–F | 2.445 | 1 | 0.0038 | 0.0041 | 0.0055 | 0.0074 | 0.0104 | 0.0136 | 57% |
| Ce–F | 2.445 | 1 | 0.0038 | 0.0042 | 0.0057 | 0.0077 | 0.0109 | 0.0142 | 63% |
| Ce–F | 2.445 | 1 | 0.0039 | 0.0044 | 0.0059 | 0.0080 | 0.0113 | 0.0148 | 52% |
| Ce–F | 2.447 | 1 | 0.0038 | 0.0042 | 0.0058 | 0.0078 | 0.0110 | 0.0144 | 55% |
| Ce–F | 2.452 | 1 | 0.0038 | 0.0042 | 0.0057 | 0.0076 | 0.0107 | 0.0140 | 56% |
| Ce–F | 2.452 | 1 | 0.0038 | 0.0042 | 0.0057 | 0.0076 | 0.0108 | 0.0140 | 55% |
| Ce–F | 2.453 | 1 | 0.0039 | 0.0043 | 0.0059 | 0.0079 | 0.0112 | 0.0147 | 54% |
| Ce–F | 2.457 | 1 | 0.0041 | 0.0046 | 0.0065 | 0.0088 | 0.0125 | 0.0163 | 60% |
| Ce–F | 2.459 | 1 | 0.0039 | 0.0043 | 0.0059 | 0.0079 | 0.0112 | 0.0146 | 53% |
| Ce–F | 2.460 | 1 | 0.0039 | 0.0044 | 0.0059 | 0.0080 | 0.0114 | 0.0149 | 52% |
| Ce–F | 2.461 | 1 | 0.0041 | 0.0046 | 0.0063 | 0.0086 | 0.0122 | 0.0160 | 50% |
| Ce–F | 2.465 | 1 | 0.0039 | 0.0044 | 0.0061 | 0.0082 | 0.0116 | 0.0152 | 52% |
| Ce–F | 2.466 | 1 | 0.0042 | 0.0048 | 0.0067 | 0.0091 | 0.0130 | 0.0170 | 48% |
| Ce–F | 2.466 | 1 | 0.0041 | 0.0047 | 0.0066 | 0.0090 | 0.0128 | 0.0168 | 59% |
| Ce–F | 2.473 | 1 | 0.0041 | 0.0046 | 0.0063 | 0.0086 | 0.0122 | 0.0160 | 52% |
| Ce–F | 2.478 | 1 | 0.0041 | 0.0046 | 0.0063 | 0.0086 | 0.0122 | 0.0160 | 54% |
| Ce–F | 2.480 | 1 | 0.0041 | 0.0046 | 0.0064 | 0.0087 | 0.0124 | 0.0162 | 51% |
| Ce–F | 2.481 | 1 | 0.0042 | 0.0047 | 0.0066 | 0.0090 | 0.0129 | 0.0169 | 51% |
| Ce–F | 2.486 | 1 | 0.0041 | 0.0046 | 0.0065 | 0.0088 | 0.0125 | 0.0164 | 50% |
| Ce–F | 2.487 | 1 | 0.0044 | 0.0051 | 0.0072 | 0.0099 | 0.0143 | 0.0187 | 53% |
| Ce–F | 2.494 | 1 | 0.0044 | 0.0050 | 0.0072 | 0.0099 | 0.0142 | 0.0186 | 54% |
| Ce–F | 2.505 | 1 | 0.0046 | 0.0054 | 0.0078 | 0.0108 | 0.0155 | 0.0203 | 39% |
| Ce–F | 2.520 | 1 | 0.0045 | 0.0053 | 0.0078 | 0.0107 | 0.0155 | 0.0203 | 43% |
| Ce–F | 2.522 | 1 | 0.0045 | 0.0053 | 0.0076 | 0.0105 | 0.0151 | 0.0198 | 45% |
| Ce–F | 2.526 | 1 | 0.0047 | 0.0055 | 0.0081 | 0.0112 | 0.0161 | 0.0211 | 41% |
| Ce–F | 2.529 | 1 | 0.0047 | 0.0055 | 0.0081 | 0.0112 | 0.0162 | 0.0213 | 41% |
| Ce–F | 2.533 | 1 | 0.0046 | 0.0054 | 0.0079 | 0.0109 | 0.0157 | 0.0206 | 42% |
| Zn–Te | 2.566 | 1 | 0.0019 | 0.0022 | 0.0032 | 0.0045 | 0.0064 | 0.0085 | 82% |
| Zn–Te | 2.574 | 1 | 0.0020 | 0.0023 | 0.0033 | 0.0046 | 0.0067 | 0.0088 | 84% |
| Zn–Te | 2.577 | 1 | 0.0020 | 0.0023 | 0.0034 | 0.0047 | 0.0068 | 0.0089 | 84% |
| Zn–Te | 2.577 | 1 | 0.0020 | 0.0023 | 0.0034 | 0.0047 | 0.0068 | 0.0089 | 84% |
| Zn–Te | 2.584 | 1 | 0.0020 | 0.0023 | 0.0035 | 0.0048 | 0.0070 | 0.0092 | 84% |
| Zn–Te | 2.590 | 1 | 0.0020 | 0.0024 | 0.0035 | 0.0049 | 0.0072 | 0.0094 | 81% |
| Zn–Te | 2.591 | 1 | 0.0020 | 0.0024 | 0.0036 | 0.0050 | 0.0072 | 0.0095 | 81% |
| Zn–Te | 2.598 | 1 | 0.0021 | 0.0025 | 0.0038 | 0.0053 | 0.0077 | 0.0101 | 79% |
| Zn–Te | 2.599 | 1 | 0.0021 | 0.0024 | 0.0037 | 0.0051 | 0.0074 | 0.0098 | 80% |
| Zn–Te | 2.600 | 1 | 0.0021 | 0.0024 | 0.0037 | 0.0051 | 0.0075 | 0.0098 | 80% |
| Zn–Te | 2.601 | 1 | 0.0021 | 0.0025 | 0.0038 | 0.0053 | 0.0078 | 0.0102 | 84% |
| Zn–Te | 2.602 | 1 | 0.0021 | 0.0024 | 0.0037 | 0.0052 | 0.0075 | 0.0099 | 80% |
| Zn–Te | 2.605 | 1 | 0.0021 | 0.0025 | 0.0038 | 0.0053 | 0.0077 | 0.0101 | 79% |
| Zn–Te | 2.612 | 1 | 0.0022 | 0.0026 | 0.0040 | 0.0057 | 0.0082 | 0.0109 | 80% |
| Zn–Te | 2.612 | 1 | 0.0022 | 0.0026 | 0.0040 | 0.0056 | 0.0081 | 0.0107 | 83% |
| Zn–Te | 2.612 | 1 | 0.0021 | 0.0025 | 0.0039 | 0.0054 | 0.0079 | 0.0103 | 80% |
| Zn–Te | 2.613 | 1 | 0.0021 | 0.0025 | 0.0039 | 0.0054 | 0.0079 | 0.0104 | 80% |
| Zn–Te | 2.615 | 1 | 0.0022 | 0.0026 | 0.0039 | 0.0055 | 0.0081 | 0.0106 | 84% |
| Zn–Te | 2.616 | 1 | 0.0022 | 0.0026 | 0.0040 | 0.0056 | 0.0082 | 0.0108 | 79% |
| Zn–Te | 2.617 | 1 | 0.0022 | 0.0027 | 0.0041 | 0.0058 | 0.0084 | 0.0111 | 78% |
| Zn–Te | 2.620 | 1 | 0.0022 | 0.0027 | 0.0041 | 0.0058 | 0.0085 | 0.0112 | 78% |
| Zn–Te | 2.627 | 1 | 0.0022 | 0.0028 | 0.0044 | 0.0062 | 0.0090 | 0.0118 | 72% |
| Zn–Te | 2.627 | 1 | 0.0022 | 0.0027 | 0.0043 | 0.0060 | 0.0088 | 0.0116 | 86% |
| Zn–Te | 2.628 | 1 | 0.0022 | 0.0027 | 0.0041 | 0.0058 | 0.0084 | 0.0111 | 81% |
| Zn–Te | 2.633 | 1 | 0.0022 | 0.0028 | 0.0043 | 0.0060 | 0.0088 | 0.0116 | 79% |
| Zn–Te | 2.635 | 1 | 0.0023 | 0.0030 | 0.0047 | 0.0067 | 0.0098 | 0.0129 | 87% |
| Zn–Te | 2.645 | 1 | 0.0023 | 0.0029 | 0.0046 | 0.0066 | 0.0096 | 0.0127 | 85% |
| Zn–Te | 2.649 | 1 | 0.0024 | 0.0030 | 0.0048 | 0.0068 | 0.0099 | 0.0131 | 78% |
| Zn–Te | 2.650 | 1 | 0.0024 | 0.0030 | 0.0047 | 0.0067 | 0.0098 | 0.0129 | 87% |
| Zn–Te | 2.651 | 1 | 0.0023 | 0.0029 | 0.0046 | 0.0066 | 0.0096 | 0.0127 | 85% |
| Zn–Te | 2.651 | 1 | 0.0023 | 0.0028 | 0.0044 | 0.0063 | 0.0092 | 0.0121 | 81% |
| Zn–Te | 2.662 | 1 | 0.0024 | 0.0030 | 0.0048 | 0.0068 | 0.0100 | 0.0132 | 81% |
| Zn–Te | 2.662 | 1 | 0.0024 | 0.0031 | 0.0050 | 0.0071 | 0.0104 | 0.0138 | 87% |
| Zn–Te | 2.663 | 1 | 0.0024 | 0.0030 | 0.0048 | 0.0068 | 0.0099 | 0.0130 | 76% |
| Zn–Te | 2.672 | 1 | 0.0025 | 0.0034 | 0.0055 | 0.0079 | 0.0116 | 0.0154 | 79% |
| Zn–Te | 2.672 | 1 | 0.0025 | 0.0034 | 0.0055 | 0.0078 | 0.0115 | 0.0152 | 79% |
| Zn–Te | 2.677 | 1 | 0.0025 | 0.0033 | 0.0053 | 0.0076 | 0.0112 | 0.0148 | 79% |
| Zn–Te | 2.682 | 1 | 0.0025 | 0.0033 | 0.0054 | 0.0078 | 0.0114 | 0.0151 | 70% |
| Zn–Te | 2.685 | 1 | 0.0026 | 0.0035 | 0.0057 | 0.0082 | 0.0120 | 0.0158 | 72% |
| Zn–Te | 2.723 | 1 | 0.0029 | 0.0041 | 0.0070 | 0.0101 | 0.0150 | 0.0198 | 63% |
| Zn–Te | 2.734 | 1 | 0.0029 | 0.0042 | 0.0072 | 0.0104 | 0.0154 | 0.0204 | 71% |
| Zn–Te | 2.741 | 1 | 0.0030 | 0.0044 | 0.0076 | 0.0110 | 0.0163 | 0.0215 | 70% |
| Zn–Te | 2.761 | 1 | 0.0030 | 0.0044 | 0.0076 | 0.0110 | 0.0163 | 0.0216 | 66% |
| Zn–Te | 2.904 | 1 | 0.0056 | 0.0141 | 0.0269 | 0.0400 | 0.0598 | 0.0796 | 48% |
| Te–Te | 2.731 | 1 | 0.0014 | 0.0016 | 0.0023 | 0.0032 | 0.0046 | 0.0061 | 87% |
| Te–Te | 2.761 | 1 | 0.0015 | 0.0017 | 0.0026 | 0.0037 | 0.0053 | 0.0070 | 86% |
| Te–Te | 2.762 | 1 | 0.0015 | 0.0017 | 0.0026 | 0.0037 | 0.0054 | 0.0071 | 84% |
| Te–Te | 2.865 | 1 | 0.0020 | 0.0029 | 0.0049 | 0.0070 | 0.0104 | 0.0138 | 75% |
| Te–Te | 3.111 | 1 | 0.0029 | 0.0055 | 0.0101 | 0.0149 | 0.0221 | 0.0294 | 50% |

Where a shell is narrow, a measurement sees its thermal σ² and the static variance of its lengths added together. By kind, and split at any gap of over 0.2 Å, these are:

| Pair | Contacts in the primitive cell | Mean length (Å) | Static variance (Å²) | Thermal σ² at 20 K (Å²) | At 300 K | Range of lengths (Å) | Range of σ² at 300 K |
| --- | --- | --- | --- | --- | --- | --- | --- |
| F–F | 72 | 2.841 | 0.0412 | 0.0068 | 0.0146 | 2.593 to 3.317 | 0.0089 to 0.0211 |
| Zn–F | 4 | 2.114 | 0.0006 | 0.0049 | 0.0121 | 2.082 to 2.152 | 0.0093 to 0.0159 |
| Te–F | 55 | 3.641 | 0.0459 | 0.0056 | 0.0220 | 3.173 to 4.057 | 0.0142 to 0.0373 |
| Ce–F | 64 | 2.429 | 0.0035 | 0.0038 | 0.0077 | 2.268 to 2.533 | 0.0044 to 0.0112 |
| Zn–Te | 44 | 2.641 | 0.0036 | 0.0024 | 0.0072 | 2.566 to 2.904 | 0.0045 to 0.0400 |
| Te–Te from 2.73 Å | 4 | 2.780 | 0.0026 | 0.0016 | 0.0044 | 2.731 to 2.865 | 0.0032 to 0.0070 |
| Te–Te from 3.11 Å | 1 | 3.111 | 0.0000 | 0.0029 | 0.0149 | 3.111 to 3.111 | 0.0149 to 0.0149 |

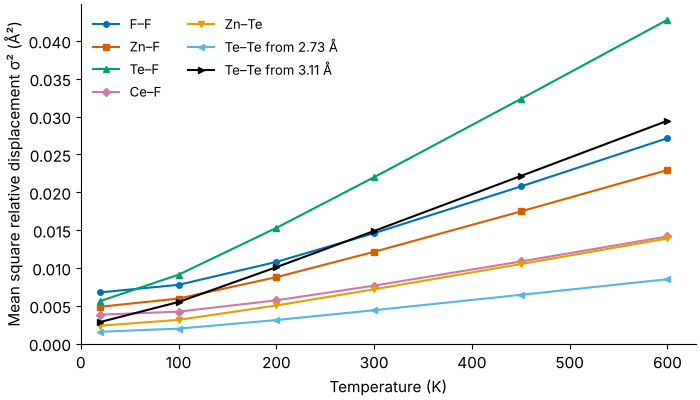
The mean σ² of each kind of near contact in S5. A stiff bond has a small value that rises slowly.

#### Pair distribution

Every pair within 13.5 Å adds a Gaussian of variance σ² at its distance. With ρᵢⱼ(r) the pairs of two elements per Å and per atom, each counted from both of its atoms, ρ the atoms per Å³ and w an element's weight, G(r) = Σ wᵢ·wⱼ·ρᵢⱼ(r)/(⟨w⟩²·r) − 4πr·ρ. Here ρ = 1/21.719. For X-rays w is taken as the atomic number, and for neutrons it is the natural element's scattering length in pymatgen's table. At 300 K, in 1/Å²:

| r (Å) | X-rays | neutrons |
| --- | --- | --- |
| 1.20 | −0.69 | −0.69 |
| 1.30 | −0.75 | −0.75 |
| 1.40 | −0.81 | −0.81 |
| 1.50 | −0.87 | −0.87 |
| 1.60 | −0.93 | −0.93 |
| 1.70 | −0.98 | −0.98 |
| 1.80 | −1.04 | −1.04 |
| 1.90 | −1.09 | −1.06 |
| 2.00 | −1.12 | −1.01 |
| 2.10 | −1.14 | −0.97 |
| 2.20 | −1.04 | −0.81 |
| 2.30 | −0.41 | 0.20 |
| 2.40 | 0.44 | 1.60 |
| 2.50 | 1.35 | 2.31 |
| 2.60 | 3.01 | 3.35 |
| 2.70 | 1.76 | 2.28 |
| 2.80 | −0.22 | 0.31 |
| 2.90 | −1.25 | −0.61 |
| 3.00 | −1.48 | −0.76 |
| 3.10 | −1.50 | −0.86 |
| 3.20 | −1.35 | −0.96 |
| 3.30 | −1.01 | −0.87 |
| 3.40 | −0.82 | −0.64 |
| 3.50 | −0.87 | −0.44 |
| 3.60 | −0.62 | −0.26 |
| 3.70 | 0.30 | −0.05 |
| 3.80 | −0.02 | −0.21 |
| 3.90 | −0.30 | −0.37 |
| 4.00 | 0.92 | −0.19 |
| 4.10 | 2.49 | 0.14 |
| 4.20 | 1.47 | 0.20 |
| 4.30 | 0.97 | 0.84 |
| 4.40 | 1.30 | 1.64 |
| 4.50 | 1.21 | 1.68 |
| 4.60 | 0.64 | 1.09 |
| 4.70 | −0.10 | 0.24 |
| 4.80 | −0.57 | −0.51 |
| 4.90 | −0.56 | −0.83 |
| 5.00 | −0.20 | −0.69 |
| 5.10 | 0.09 | −0.48 |
| 5.20 | 0.03 | −0.40 |
| 5.30 | −0.23 | −0.34 |
| 5.40 | −0.47 | −0.33 |
| 5.50 | −0.60 | −0.37 |
| 5.60 | −0.58 | −0.27 |
| 5.70 | −0.33 | 0.09 |
| 5.80 | 0.17 | 0.61 |
| 5.90 | 0.55 | 0.87 |
| 6.00 | 0.57 | 0.69 |
| 6.10 | 0.39 | 0.44 |
| 6.20 | 0.27 | 0.45 |
| 6.30 | 0.11 | 0.42 |
| 6.40 | −0.31 | −0.09 |
| 6.50 | −0.55 | −0.59 |
| 6.60 | −0.10 | −0.61 |
| 6.70 | −0.01 | −0.46 |
| 6.80 | −0.85 | −0.51 |
| 6.90 | −1.27 | −0.67 |
| 7.00 | −1.21 | −0.81 |
| 7.10 | −0.91 | −0.70 |
| 7.20 | −0.25 | −0.26 |
| 7.30 | 0.58 | 0.22 |
| 7.40 | 0.79 | 0.37 |
| 7.50 | 0.38 | 0.32 |
| 7.60 | 0.00 | 0.34 |
| 7.70 | −0.07 | 0.37 |
| 7.80 | −0.13 | 0.25 |
| 7.90 | −0.20 | 0.11 |
| 8.00 | −0.08 | 0.15 |

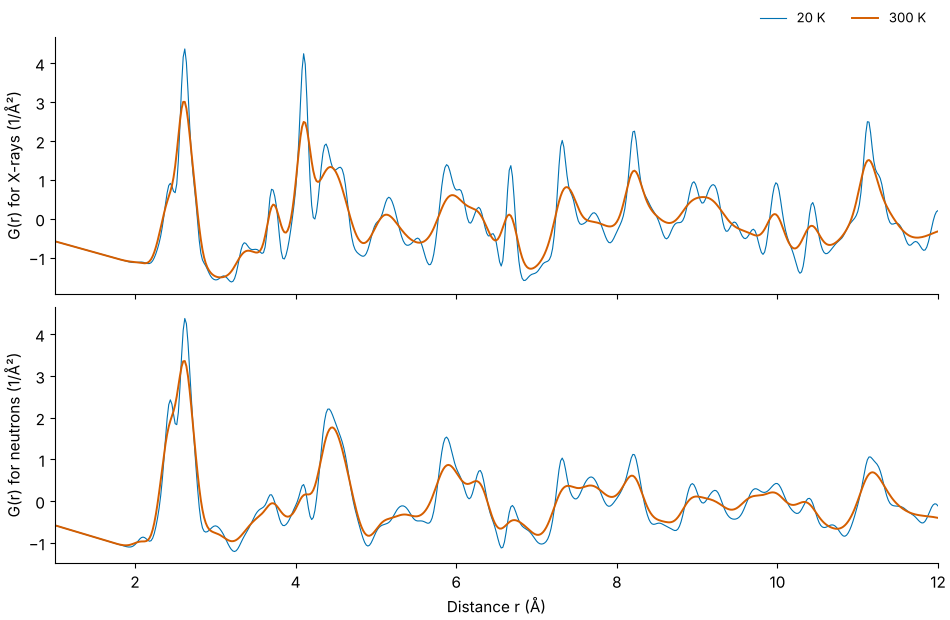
The reduced pair distribution function of S5 at 20 and 300 K, weighted for X-rays and for neutrons. The peaks' widths come from harmonic vibration alone, with no instrument's blur.

#### Kinetic energies and isotopes

An atom's kinetic energy K is half of its share of every mode's energy, and its mean force constant is its mass times its mean square angular frequency. K exceeds the classical 3kT/2 by an amount that, when hot, goes as the force constant over the mass, so among one element's sites the stiffest draws the heavy isotopes most. Modes too soft to count elsewhere are given their classical energy here. For a nominal isotope one unit heavier than the element's mean mass m, whether or not it has one, ln β = (K/kT − 3/2)/(m + 1), to first order in the mass. For the first site below at 300 K that is (45.152/25.852 − 1.5)/(19.00 + 1) = 12.33×10⁻³. Between two phases at equilibrium the difference of their 1000 ln β is the vibrational part of the fractionation, per thousand. In the heaviest elements the nucleus's size matters more.

| Element | Atoms | Nearest neighbour (Å) | K at 20 K (meV) | K at 300 K | K at 600 K | Force constant (N/m) | 1000 ln β at 300 K | At 600 K |
| --- | --- | --- | --- | --- | --- | --- | --- | --- |
| F | 1 | 2.394 | 26.666 | 45.152 | 80.842 | 100 | 12.33 | 3.18 |
| F | 1 | 2.268 | 25.414 | 44.910 | 80.725 | 97 | 11.86 | 3.06 |
| F | 1 | 2.413 | 25.156 | 44.422 | 80.454 | 88 | 10.92 | 2.80 |
| F | 1 | 2.152 | 22.049 | 43.242 | 79.840 | 69 | 8.63 | 2.21 |
| F | 1 | 2.423 | 25.360 | 44.542 | 80.519 | 90 | 11.15 | 2.87 |
| F | 1 | 2.406 | 25.422 | 44.584 | 80.542 | 91 | 11.23 | 2.89 |
| F | 1 | 2.409 | 25.677 | 44.713 | 80.610 | 93 | 11.48 | 2.95 |
| F | 1 | 2.404 | 25.152 | 44.456 | 80.474 | 89 | 10.98 | 2.82 |
| F | 1 | 2.407 | 25.372 | 44.518 | 80.505 | 90 | 11.10 | 2.85 |
| F | 1 | 2.082 | 23.292 | 43.801 | 80.136 | 78 | 9.72 | 2.49 |
| F | 1 | 2.399 | 24.348 | 44.122 | 80.300 | 83 | 10.34 | 2.65 |
| F | 1 | 2.429 | 24.699 | 44.224 | 80.350 | 85 | 10.53 | 2.70 |
| F | 1 | 2.394 | 24.767 | 44.283 | 80.383 | 86 | 10.65 | 2.73 |
| F | 1 | 2.426 | 24.516 | 44.160 | 80.318 | 84 | 10.41 | 2.67 |
| F | 1 | 2.426 | 25.326 | 44.526 | 80.511 | 90 | 11.12 | 2.86 |
| F | 1 | 2.313 | 23.956 | 44.261 | 80.380 | 86 | 10.61 | 2.73 |
| F | 1 | 2.108 | 22.531 | 43.472 | 79.962 | 73 | 9.08 | 2.33 |
| F | 1 | 2.383 | 25.071 | 44.418 | 80.455 | 88 | 10.91 | 2.80 |
| F | 1 | 2.311 | 24.112 | 44.338 | 80.421 | 87 | 10.75 | 2.77 |
| F | 1 | 2.408 | 25.234 | 44.483 | 80.488 | 89 | 11.03 | 2.84 |
| F | 1 | 2.113 | 22.171 | 43.303 | 79.872 | 70 | 8.75 | 2.24 |
| F | 1 | 2.284 | 24.708 | 44.559 | 80.537 | 91 | 11.18 | 2.88 |
| F | 1 | 2.391 | 23.946 | 43.953 | 80.211 | 81 | 10.01 | 2.57 |
| F | 1 | 2.424 | 25.240 | 44.520 | 80.509 | 90 | 11.11 | 2.86 |
| Zn | 1 | 2.152 | 13.432 | 40.610 | 78.482 | 96 | 1.07 | 0.27 |
| Zn | 1 | 2.113 | 13.631 | 40.647 | 78.501 | 98 | 1.09 | 0.28 |
| Zn | 1 | 2.082 | 13.608 | 40.619 | 78.487 | 97 | 1.07 | 0.27 |
| Zn | 1 | 2.591 | 12.728 | 40.425 | 78.387 | 86 | 0.96 | 0.24 |
| Zn | 1 | 2.612 | 12.520 | 40.362 | 78.355 | 83 | 0.92 | 0.23 |
| Zn | 1 | 2.628 | 12.536 | 40.352 | 78.350 | 83 | 0.92 | 0.23 |
| Zn | 1 | 2.566 | 13.538 | 40.624 | 78.489 | 97 | 1.08 | 0.27 |
| Zn | 1 | 2.600 | 13.190 | 40.510 | 78.430 | 91 | 1.01 | 0.25 |
| Zn | 1 | 2.612 | 11.521 | 40.246 | 78.298 | 77 | 0.86 | 0.22 |
| Zn | 1 | 2.615 | 12.844 | 40.429 | 78.389 | 87 | 0.96 | 0.24 |
| Zn | 1 | 2.590 | 12.785 | 40.446 | 78.398 | 88 | 0.97 | 0.25 |
| Zn | 1 | 2.108 | 13.618 | 40.637 | 78.496 | 98 | 1.08 | 0.27 |
| Te | 1 | 2.612 | 10.438 | 39.980 | 78.162 | 123 | 0.36 | 0.09 |
| Te | 1 | 2.574 | 10.388 | 39.909 | 78.126 | 116 | 0.34 | 0.09 |
| Te | 1 | 2.662 | 9.733 | 39.785 | 78.063 | 103 | 0.30 | 0.08 |
| Te | 1 | 2.602 | 10.326 | 39.901 | 78.122 | 115 | 0.34 | 0.09 |
| Te | 1 | 2.598 | 10.327 | 39.881 | 78.111 | 113 | 0.33 | 0.08 |
| Te | 1 | 2.649 | 9.393 | 39.717 | 78.029 | 96 | 0.28 | 0.07 |
| Te | 1 | 2.577 | 10.891 | 40.036 | 78.191 | 129 | 0.38 | 0.10 |
| Te | 1 | 2.612 | 10.368 | 39.908 | 78.125 | 115 | 0.34 | 0.09 |
| Te | 1 | 2.566 | 11.092 | 40.090 | 78.218 | 134 | 0.39 | 0.10 |
| Te | 1 | 2.601 | 10.675 | 39.960 | 78.152 | 121 | 0.36 | 0.09 |
| Te | 1 | 2.605 | 10.375 | 39.906 | 78.124 | 115 | 0.34 | 0.09 |
| Te | 1 | 2.617 | 10.334 | 39.928 | 78.136 | 118 | 0.35 | 0.09 |
| Te | 1 | 2.627 | 9.873 | 39.808 | 78.075 | 105 | 0.31 | 0.08 |
| Te | 1 | 2.577 | 10.578 | 39.957 | 78.150 | 121 | 0.35 | 0.09 |
| Te | 1 | 2.615 | 10.328 | 39.922 | 78.133 | 117 | 0.34 | 0.09 |
| Te | 1 | 2.633 | 9.904 | 39.798 | 78.069 | 104 | 0.31 | 0.08 |
| Ce | 1 | 2.391 | 13.038 | 40.709 | 78.538 | 219 | 0.53 | 0.13 |
| Ce | 1 | 2.302 | 13.125 | 40.711 | 78.540 | 220 | 0.53 | 0.13 |
| Ce | 1 | 2.313 | 12.929 | 40.681 | 78.524 | 216 | 0.52 | 0.13 |
| Ce | 1 | 2.284 | 13.134 | 40.700 | 78.534 | 219 | 0.53 | 0.13 |
| Ce | 1 | 2.311 | 13.179 | 40.718 | 78.543 | 221 | 0.53 | 0.14 |
| Ce | 1 | 2.383 | 12.955 | 40.690 | 78.528 | 217 | 0.52 | 0.13 |
| Ce | 1 | 2.268 | 13.194 | 40.707 | 78.538 | 219 | 0.53 | 0.13 |
| Ce | 1 | 2.312 | 13.160 | 40.719 | 78.544 | 221 | 0.53 | 0.14 |

### Limits

As a test, six supercells were drawn from the harmonic phonons' own distribution of displacements, with zero-point motion. This is the rms force that the harmonic constants miss in them, as a share of the whole, at the first of 100, 300 and 600 K where it passes 40%. The test's supercell is smaller than the phonons', and has harmonic constants of its own. A large share need not shift an element's mean frequency much.

| T (K) | All atoms of S5 | F | Zn | Te | Ce |
| --- | --- | --- | --- | --- | --- |
| 600 | 49% | 39% | 64% | 54% | 39% |

The motion is harmonic, so the peaks are symmetric. These values have no error bar of their own. The potential has no spins, so magnetic order, its heat capacity and its coupling to the lattice are left out. In S5 49% of the rms force at 600 K isn't harmonic, so its values at that temperature and above are rough. No separate long-range electric term is added to the phonons, so the splitting of longitudinal from transverse optical modes is missing at Γ and rough near it. The F–F shell has no clear end, as the next distance after 3.317 Å is 3.424 Å. The Te–F shell has no clear end, as the next distance after 4.057 Å is 4.157 Å. A shell ends at the widest gap in its distances that begins within 1.35 times the shortest. For loose contacts a small change of structure can move that end far, so their counts and means can't be compared between polymorphs. The F–F contacts stop at 3.317 Å, and the next is at 3.424 Å. The Te–F contacts stop at 4.057 Å, and the next is at 4.157 Å.

## Optical properties of Ce2Zn3Te4F6 in polymorph S5

It is one ordered structure, in space group P1.

#### Set-up

The cell has 60 atoms, and these vectors in Å, which fix the axes x, y and z and all fractional coordinates: a₁ = (7.3375, -0.0059, 0.0041); a₂ = (0.0652, 13.1693, -0.0082); a₃ = (0.0632, 5.9904, 13.5191). The ground state is that of r²SCAN+rVV10 in VASP, at 600 eV on a 3×2×2 mesh, with 504 valence electrons. A Hubbard U − J of 5.2 eV on the f shell of Ce is added, as calculated in VASP for this composition, from linear response, and the structure is kept as it was relaxed, without a U and with the relaxation's own spins. The spins are in the lowest collinear order that was found for a cell of 60 atoms, with opposed sublattices.

```
       N       E                     dE             d eps       ncg     rms          rms(c)
DAV:   1    -0.961948358980E+03   -0.96195E+03   -0.58675E-03 13440   0.360E-01    0.970E-02
DAV:   2    -0.961948376718E+03   -0.17738E-04   -0.39466E-04 11910   0.135E-01    0.921E-02
DAV:   3    -0.961948371108E+03    0.56102E-05   -0.34004E-05  9090   0.102E-01    0.858E-02
DAV:   4    -0.961948500310E+03   -0.12920E-03   -0.11655E-03 11310   0.936E-01    0.434E-02
DAV:   5    -0.961948441885E+03    0.58425E-04   -0.36259E-04 11175   0.406E-01
   1 F= -.96194844E+03 E0= -.96194844E+03  d E =-.915481E-15  mag=    -0.0000
```

Its density was then held while many empty bands were found on other meshes. ε₂ is the sum of the squared dipoles of all the vertical transitions at each energy, broadened by Gaussians of 0.1 eV, since tetrahedra need too much memory in so large a cell. This treats electrons and holes as independent, so it has no excitons, no local fields and no transitions that need a phonon. These are the optical run's main settings.

```
ENCUT = 600
NBANDS = 612
ISMEAR = 0
SIGMA = 0.1
ISPIN = 2
LDAU = True
LDAUL = -1 -1 -1 3
LDAUU = 0.0 0.0 0.0 5.2
METAGGA = R2SCAN
LUSE_VDW = True
BPARAM = 11.95
CPARAM = 0.0093
ICHARG = 11
LOPTICS = True
OMEGAMAX = 120
NEDOS = 12001
CSHIFT = 1e-06
```

#### Convergence

On the 1×1×1 mesh VASP's real part begins with the static tensor:

```
  frequency dependent      REAL DIELECTRIC FUNCTION (independent particle, no local field effects) density-density
     E(ev)        X           Y           Z
    0.000000    6.932343    5.474208    6.247883
```

On the 2×2×1 mesh VASP's real part begins with the static tensor:

```
  frequency dependent      REAL DIELECTRIC FUNCTION (independent particle, no local field effects) density-density
     E(ev)        X           Y           Z
    0.000000    6.743630    5.470882    6.139705
```

| Mesh | Distinct points | Bands | Complete to (eV) | Least direct gap (eV) | ε₁(0) along x | Along y | Along z | Mean |
| --- | --- | --- | --- | --- | --- | --- | --- | --- |
| 1×1×1 | 1 | 660 | 21.98 | 1.570 | 6.930 | 5.473 | 6.245 | 6.216 |
| 2×2×1 | 4 | 660 | 21.96 | 1.555 | 6.742 | 5.470 | 6.138 | 6.117 |

A run is complete up to its top band's lowest level, measured from the valence top. VASP rounds the number of bands up to suit its processors, so two meshes can have unlike numbers. The finer mesh is the one used from here on. As a check, the static limit was also summed directly from the dipoles at the mesh's points, as ε = 1 + (8π e²/V) Σ w r²/ΔE, where r² is the squared dipole as a mean over x, y and z, with e² = 14.400 eV Å, V = 1306.72 Å³ and w each point's weight with its spins. That gives 6.117, against 6.118 from VASP. Up to 19 eV, where both runs are complete, this sum is 6.043 on the coarser mesh and 5.943 on the finer. The table shows how this sum and the oscillator strengths build up with the transitions' energy.

| Up to (eV) | ε₁(0) so far | Electrons' worth of strength |
| --- | --- | --- |
| 2 | 1.017 | 0.04 |
| 3 | 1.799 | 5.24 |
| 4 | 2.739 | 16.22 |
| 5 | 3.603 | 32.96 |
| 6 | 4.436 | 56.48 |
| 7 | 4.895 | 74.64 |
| 8 | 5.175 | 89.37 |
| 9 | 5.347 | 101.09 |
| 10 | 5.492 | 113.44 |
| 12 | 5.747 | 142.61 |
| 14 | 5.857 | 159.73 |
| 16 | 5.900 | 168.64 |
| 18 | 5.930 | 177.00 |
| 20 | 5.956 | 185.66 |
| 22 | 6.001 | 205.16 |
| 24 | 6.061 | 235.18 |
| 26 | 6.097 | 256.13 |
| 28 | 6.108 | 263.43 |
| 30 | 6.111 | 266.29 |
| all | 6.117 | 271.98 |

A complete set of bands would give about the cell's 504 electrons, so 232 are missing, all in transitions above 21.96 eV. One electron's strength at the energy ΔE adds (4π e² ħ²/mV)/ΔE² = 1.06 eV²/ΔE² to the static permittivity. So the permittivity here is too low, by at most 232 × 1.06/21.96² = 0.51, and by less as far as those transitions lie higher.

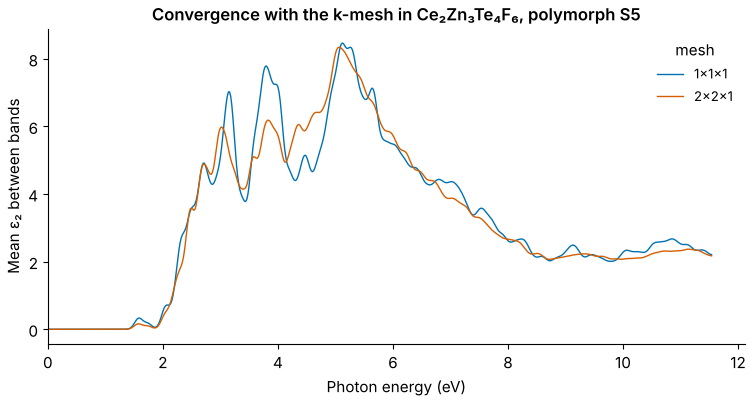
The mean ε₂ of transitions between bands on each k-mesh, as calculated, with no shift and no further smoothing.

#### The gap

The band edges were sought on the finer mesh and in a further run at the held density, at Γ and at the points where the band edges lay without a U. These are VASP's levels in eV round the gap, where the edges and the least direct gap lie.

```
 spin component 1
 k-point     1 :       0.0000    0.5000    0.0000
  band No.  band energies     occupation
    251       3.8327      1.00000
    252       4.3621      1.00000
    253       5.9174      0.00000
    254       6.0970      0.00000
 spin component 1
 k-point     3 :       0.5000    0.0000    0.0000
  band No.  band energies     occupation
    251       3.4648      1.00000
    252       3.7473      1.00000
    253       5.7757      0.00000
    254       5.9469      0.00000
```

So r²SCAN+rVV10+U has the valence top at (0, 0.5, 0), spin 1 and the conduction bottom at (0.5, 0, 0), spin 1, and its gap is 5.7757 − 4.3621 = 1.414 eV. The least direct gap is 1.555 eV, at (0, 0.5, 0), spin 1.

A semilocal functional tends to make gaps too narrow, so the levels were calculated again in the hybrid HSE06, with no U. A gap needs fewer k-points than a spectrum does. It was run at 500 eV on a 2×1×1 mesh, with the points where the band edges lay without a U added at no weight where the mesh lacks them. r²SCAN+U was run first with the same settings and no rVV10, to give the starting orbitals and a gap to compare with.

```
 spin component 1
 k-point     1 :       0.0000    0.0000    0.0000
  band No.  band energies     occupation
    251       3.8528      1.00000
    252       4.3781      1.00000
    253       5.9532      0.00000
    254       6.1236      0.00000
 k-point     2 :       0.5000    0.0000    0.0000
  band No.  band energies     occupation
    251       3.4827      1.00000
    252       3.7617      1.00000
    253       5.8018      0.00000
    254       5.9768      0.00000
 spin component 2
 k-point     1 :       0.0000    0.0000    0.0000
  band No.  band energies     occupation
    251       3.8527      1.00000
    252       4.3780      1.00000
    253       5.9550      0.00000
    254       6.1250      0.00000
 k-point     2 :       0.5000    0.0000    0.0000
  band No.  band energies     occupation
    251       3.4839      1.00000
    252       3.7617      1.00000
    253       5.8051      0.00000
    254       5.9767      0.00000
```

Its gap is 5.8018 − 4.3781 = 1.424 eV, and its least direct gap among these few points 1.575 eV. The hybrid then took these settings and cycles.

```
ENCUT = 500
NBANDS = 300
ISPIN = 2
GGA = PE
LHFCALC = True
HFSCREEN = 0.20787
PRECFOCK = Fast
```

```
       N       E                     dE             d eps       ncg     rms          rms(c)
DAV:   1    -0.362604692471E+03   -0.36260E+03   -0.92723E+00  4095   0.325E+01    0.840E+00
DAV:   2    -0.362871856626E+03   -0.26716E+00   -0.25096E+00  3705   0.609E+00    0.571E+00
DAV:   3    -0.362883027474E+03   -0.11171E-01   -0.25959E-01  4380   0.258E+00    0.430E+00
DAV:   4    -0.362883661305E+03   -0.63383E-03   -0.29687E-02  3960   0.103E+00    0.320E+00
DAV:   5    -0.362882585918E+03    0.10754E-02   -0.37994E-03  2070   0.398E-01    0.238E+00
DAV:   6    -0.362882107623E+03    0.47829E-03   -0.30386E-03  1995   0.205E-01    0.180E+00
DAV:   7    -0.362882144832E+03   -0.37209E-04   -0.20208E-03  1905   0.206E-01
   1 F= -.36288214E+03 E0= -.36288214E+03  d E =-.216665E-31  mag=    -0.0000
```

These are its levels at every point that was run.

```
 spin component 1
 k-point     1 :       0.0000    0.0000    0.0000
  band No.  band energies     occupation
    251       3.5923      1.00000
    252       4.1042      1.00000
    253       6.1534      0.00000
    254       6.3426      0.00000
 k-point     2 :       0.5000    0.0000    0.0000
  band No.  band energies     occupation
    251       3.2046      1.00000
    252       3.4745      1.00000
    253       5.9883      0.00000
    254       6.1877      0.00000
 spin component 2
 k-point     1 :       0.0000    0.0000    0.0000
  band No.  band energies     occupation
    251       3.5908      1.00000
    252       4.1044      1.00000
    253       6.1547      0.00000
    254       6.3434      0.00000
 k-point     2 :       0.5000    0.0000    0.0000
  band No.  band energies     occupation
    251       3.1989      1.00000
    252       3.4752      1.00000
    253       5.9909      0.00000
    254       6.1876      0.00000
```

The valence top lies at Γ in spin 2 and the conduction bottom at (0.5, 0, 0) in spin 1, so the gap is 5.9883 − 4.1044 = 1.884 eV. Among these points the least direct gap is 2.049 eV, at Γ. At the same settings the hybrid thus changes the gap by +0.460 eV. Those settings, with no rVV10, a lower cutoff and fewer points, take the gap from r²SCAN+rVV10+U's 1.414 to 1.424 eV, which no error bar here covers. Against the gap of the spectrum's own bands, HSE06's lies 1.8839 − 1.4136 = 0.4703 eV higher. Moving all their empty levels up by that puts their least direct gap at 1.555 + 0.470 = 2.03 eV.

These are the gaps within each spin, from the levels of those two runs.

| Spin | r²SCAN+U (eV) | HSE06 (eV) | Change |
| --- | --- | --- | --- |
| 1 | 1.424 | 1.884 | +0.460 |
| 2 | 1.427 | 1.886 | +0.459 |

For an error bar both were run again on a 1×1×1 mesh. First r²SCAN+U, then HSE06:

```
 spin component 1
 k-point     1 :       0.0000    0.0000    0.0000
  band No.  band energies     occupation
    251       3.8619      1.00000
    252       4.3977      1.00000
    253       5.9608      0.00000
    254       6.1446      0.00000
 spin component 1
 k-point     2 :       0.5000    0.0000    0.0000
  band No.  band energies     occupation
    251       3.4898      1.00000
    252       3.7587      1.00000
    253       5.8042      0.00000
    254       5.9952      0.00000
```

```
 spin component 2
 k-point     1 :       0.0000    0.0000    0.0000
  band No.  band energies     occupation
    251       3.5613      1.00000
    252       4.0776      1.00000
    253       6.1698      0.00000
    254       6.3784      0.00000
 spin component 1
 k-point     2 :       0.5000    0.0000    0.0000
  band No.  band energies     occupation
    251       3.2585      1.00000
    252       3.5099      1.00000
    253       5.9715      0.00000
    254       6.1842      0.00000
```

Here the gaps are 5.8042 − 4.3977 = 1.406 eV and 5.9715 − 4.0776 = 1.894 eV, so the hybrid's change is +0.487 eV. HSE06's gaps on the two meshes differ by |1.8839 − 1.8939| = 0.0100 eV.

Heavy atoms' orbitals make up part of the band edges, so r²SCAN+U was also run with spinors and spin–orbit coupling, self-consistently on a 2×1×1 mesh with the points where the band edges lay without a U added, and with the spins along z. These are the edges without the coupling, and then with it, where each level holds one electron.

```
 spin component 1
 k-point     1 :       0.0000    0.0000    0.0000
  band No.  band energies     occupation
    251       3.8527      1.00000
    252       4.3777      1.00000
    253       5.9530      0.00000
    254       6.1235      0.00000
 spin component 1
 k-point     2 :       0.5000    0.0000    0.0000
  band No.  band energies     occupation
    251       3.4826      1.00000
    252       3.7614      1.00000
    253       5.8017      0.00000
    254       5.9767      0.00000
```

```
 k-point     1 :       0.0000    0.0000    0.0000
  band No.  band energies     occupation
    501       3.9296      1.00000
    502       3.9302      1.00000
    503       4.4103      1.00000
    504       4.4105      1.00000
    505       5.9292      0.00000
    506       5.9309      0.00000
    507       6.0854      0.00000
    508       6.0865      0.00000
 k-point     2 :       0.5000    0.0000    0.0000
  band No.  band energies     occupation
    501       3.5585      1.00000
    502       3.5607      1.00000
    503       3.8073      1.00000
    504       3.8080      1.00000
    505       5.7943      0.00000
    506       5.7975      0.00000
    507       5.9724      0.00000
    508       5.9734      0.00000
```

The gap goes from 5.8017 − 4.3777 = 1.424 eV to 5.7943 − 4.4105 = 1.384 eV, a change of -0.040 eV. Added to HSE06's gap, that gives 1.84 eV. The spectrum below leaves the coupling out.

#### Which transitions are allowed

A transition's oscillator strength along an axis is f = ΔE |r|² / (ħ²/2m), with r the dipole between its two states, read from VASP's file WAVEDER. It is added up over degenerate levels, for one spin. ħ²/2m is 3.810 eV Å². Here and below, physical constants are CODATA's. V1 is the highest filled band and C1 the lowest empty one. Here a transition counts as allowed if f reaches 0.05 along some axis, as forbidden if it stays under 0.001, and as weak in between. These are the lowest at the points of the further run, among those from at most the 11 highest filled bands to at most the 7 lowest empty ones, with r²SCAN+rVV10+U's own energies.

At (0, 0.5, 0):

| ΔE (eV) | Spin | From | To | r² along x, y, z (Å²) | f along x | f along y | f along z | Kind |
| --- | --- | --- | --- | --- | --- | --- | --- | --- |
| 1.555 | 1 | V1 (Te p 83%) | C1 (Te p 78%) | 0.1755, 0.0071, 0.0042 | 0.0717 | 0.0029 | 0.0017 | allowed |
| 1.559 | 2 | V1 (Te p 83%) | C1 (Te p 78%) | 0.1754, 0.0069, 0.0046 | 0.0718 | 0.0028 | 0.0019 | allowed |
| 1.734 | 2 | V1 (Te p 83%) | C2 (Te p 73%) | 0.0249, 0.0127, 0.0890 | 0.0113 | 0.0058 | 0.0405 | weak |
| 1.735 | 1 | V1 (Te p 83%) | C2 (Te p 73%) | 0.0241, 0.0124, 0.0880 | 0.0109 | 0.0057 | 0.0401 | weak |
| 2.032 | 1 | V1 (Te p 83%) | C3 (Te p 62%, Zn s 12% and Te s 12%) | 0.0102, 0.0795, 0.0936 | 0.0054 | 0.0424 | 0.0499 | weak |
| 2.032 | 2 | V1 (Te p 83%) | C3 (Te p 62%, Te s 12% and Zn s 11%) | 0.0101, 0.0907, 0.1135 | 0.0054 | 0.0484 | 0.0605 | allowed |
| 2.048 | 1 | V1 (Te p 83%) | C4 (Te p 70%) | 0.0084, 0.0299, 0.1070 | 0.0045 | 0.0161 | 0.0575 | allowed |
| 2.049 | 2 | V1 (Te p 83%) | C4 (Te p 70%) | 0.0069, 0.0226, 0.0884 | 0.0037 | 0.0121 | 0.0475 | weak |
| 2.085 | 1 | V2 (Te p 77%) | C1 (Te p 78%) | 0.0378, 0.0641, 0.0007 | 0.0207 | 0.0351 | 0.0004 | weak |
| 2.088 | 2 | V2 (Te p 77%) | C1 (Te p 78%) | 0.0356, 0.0614, 0.0010 | 0.0195 | 0.0337 | 0.0005 | weak |
| 2.188 | 1 | V3 (Te p 80%) | C1 (Te p 78%) | 0.0887, 0.0000, 0.1021 | 0.0509 | 0.0000 | 0.0586 | allowed |
| 2.192 | 2 | V3 (Te p 80%) | C1 (Te p 78%) | 0.0866, 0.0000, 0.1045 | 0.0498 | 0.0000 | 0.0601 | allowed |

At Γ:

| ΔE (eV) | Spin | From | To | r² along x, y, z (Å²) | f along x | f along y | f along z | Kind |
| --- | --- | --- | --- | --- | --- | --- | --- | --- |
| 1.570 | 1 | V1 (Te p 83%) | C1 (Te p 79%) | 0.1869, 0.0044, 0.0035 | 0.0770 | 0.0018 | 0.0014 | allowed |
| 1.572 | 2 | V1 (Te p 82%) | C1 (Te p 79%) | 0.1862, 0.0046, 0.0039 | 0.0768 | 0.0019 | 0.0016 | allowed |
| 1.738 | 1 | V1 (Te p 83%) | C2 (Te p 73%) | 0.0188, 0.0092, 0.0710 | 0.0086 | 0.0042 | 0.0324 | weak |
| 1.739 | 2 | V1 (Te p 82%) | C2 (Te p 73%) | 0.0202, 0.0093, 0.0702 | 0.0092 | 0.0042 | 0.0320 | weak |
| 2.048 | 2 | V1 (Te p 82%) | C3 (Te p 67%) | 0.0368, 0.0581, 0.2147 | 0.0198 | 0.0313 | 0.1154 | allowed |
| 2.049 | 1 | V1 (Te p 83%) | C3 (Te p 69%) | 0.0352, 0.0575, 0.2063 | 0.0189 | 0.0309 | 0.1109 | allowed |
| 2.058 | 1 | V1 (Te p 83%) | C4 (Te p 61%, Zn s 14% and Te s 13%) | 0.0036, 0.0071, 0.0207 | 0.0019 | 0.0039 | 0.0112 | weak |
| 2.058 | 2 | V1 (Te p 82%) | C4 (Te p 62%, Zn s 14% and Te s 13%) | 0.0013, 0.0030, 0.0076 | 0.0007 | 0.0016 | 0.0041 | weak |
| 2.087 | 1 | V2 (Te p 77%) | C1 (Te p 79%) | 0.0296, 0.0480, 0.0016 | 0.0162 | 0.0263 | 0.0009 | weak |
| 2.088 | 2 | V2 (Te p 77%) | C1 (Te p 79%) | 0.0291, 0.0468, 0.0024 | 0.0160 | 0.0257 | 0.0013 | weak |
| 2.190 | 2 | V1 (Te p 82%) | C5 (Te p 35%, Zn s 32% and Te s 16%) | 0.0078, 0.0914, 0.0157 | 0.0045 | 0.0525 | 0.0090 | allowed |
| 2.195 | 1 | V1 (Te p 83%) | C5 (Te p 34%, Zn s 33% and Te s 16%) | 0.0084, 0.0930, 0.0149 | 0.0048 | 0.0536 | 0.0086 | allowed |

At (0.5, 0, 0):

| ΔE (eV) | Spin | From | To | r² along x, y, z (Å²) | f along x | f along y | f along z | Kind |
| --- | --- | --- | --- | --- | --- | --- | --- | --- |
| 2.028 | 1 | V1 (Te p 81%) | C1 (Te p 65%) | 0.0593, 0.0621, 0.0117 | 0.0316 | 0.0331 | 0.0062 | weak |
| 2.032 | 2 | V1 (Te p 80%) | C1 (Te p 66%) | 0.0573, 0.0604, 0.0102 | 0.0306 | 0.0322 | 0.0055 | weak |
| 2.200 | 1 | V1 (Te p 81%) | C2 (Te p 68%) | 0.2211, 0.0926, 0.3047 | 0.1277 | 0.0534 | 0.1759 | allowed |
| 2.200 | 2 | V1 (Te p 80%) | C2 (Te p 68%) | 0.2209, 0.0919, 0.3029 | 0.1276 | 0.0530 | 0.1749 | allowed |
| 2.248 | 1 | V1 (Te p 81%) | C3 (Te p 66%) | 0.0004, 0.0009, 0.0001 | 0.0003 | 0.0005 | 0.0000 | forbidden |
| 2.248 | 2 | V1 (Te p 80%) | C3 (Te p 66%) | 0.0004, 0.0009, 0.0001 | 0.0002 | 0.0006 | 0.0000 | forbidden |
| 2.311 | 1 | V2 (Te p 79%) | C1 (Te p 65%) | 0.1278, 0.0884, 0.0722 | 0.0775 | 0.0536 | 0.0438 | allowed |
| 2.313 | 2 | V2 (Te p 79%) | C1 (Te p 66%) | 0.1299, 0.0862, 0.0723 | 0.0789 | 0.0523 | 0.0439 | allowed |
| 2.395 | 1 | V3 (Te p 78%) | C1 (Te p 65%) | 0.0044, 0.0026, 0.0022 | 0.0028 | 0.0016 | 0.0014 | weak |
| 2.398 | 2 | V3 (Te p 78%) | C1 (Te p 66%) | 0.0032, 0.0031, 0.0020 | 0.0020 | 0.0020 | 0.0012 | weak |
| 2.461 | 1 | V4 (Te p 76%) | C1 (Te p 65%) | 0.2493, 0.4057, 0.4836 | 0.1610 | 0.2621 | 0.3124 | allowed |
| 2.463 | 2 | V4 (Te p 76%) | C1 (Te p 66%) | 0.1685, 0.3738, 0.5045 | 0.1090 | 0.2417 | 0.3262 | allowed |

The lowest transition, at (0, 0.5, 0), goes from Te p 83% to Te p 78%. It is allowed, with f = 0.072 along x.

#### The spectrum

These are rows of VASP's imaginary part, every 0.1 eV and then every 0.5, on the 2×2×1 mesh, from just under the gap, before any shift.

```
  frequency dependent IMAGINARY DIELECTRIC FUNCTION (independent particle, no local field effects) density-density
     E(ev)      X         Y         Z
    1.300000    0.000441    0.000015    0.000010
    1.400000    0.030530    0.001026    0.000698
    1.500000    0.293203    0.009623    0.007322
    1.600000    0.398145    0.016412    0.039085
    1.700000    0.119027    0.025578    0.172408
    1.800000    0.038679    0.019236    0.131904
    1.900000    0.037596    0.058360    0.084072
    2.000000    0.225313    0.360159    0.475549
    2.100000    0.571908    0.525600    0.866899
    2.200000    1.252634    0.702852    1.891649
    2.300000    1.322367    1.042137    3.052563
    2.400000    2.156669    1.741154    3.935280
    2.500000    3.971233    2.274388    4.617735
    2.600000    5.553468    2.208175    3.889374
    2.700000    8.129990    2.413081    3.984874
    2.800000    8.852991    1.992995    3.015161
    2.900000    8.983174    2.237295    3.545598
    3.000000    9.309496    2.764054    5.891552
    3.100000    8.045996    2.843068    6.182050
    3.200000    7.070170    2.865161    4.945932
    3.300000    5.898441    2.944339    4.367725
    3.400000    5.181989    2.811878    4.372857
    3.500000    7.292060    2.769729    3.755008
    3.600000    7.887473    3.259667    4.178333
    3.700000    6.635174    3.813688    5.721654
    3.800000    7.141017    3.940753    7.195897
    3.900000    6.747992    4.213977    7.184512
    4.000000    5.919924    4.701463    6.666292
    4.100000    5.116736    4.686980    5.258807
    4.200000    5.882175    4.843594    4.962892
    4.300000    7.227404    5.032290    5.378748
    4.400000    6.878002    4.992551    6.067409
    4.500000    6.213040    4.969169    6.656328
    4.600000    7.705365    4.799583    6.351322
    4.700000    7.928827    5.484684    5.835061
    4.800000    7.634905    6.643412    5.590103
    4.900000    7.731296    7.374300    6.407257
    5.000000    8.624938    8.297169    7.508889
    5.100000    8.165952    8.787682    7.912281
    5.200000    7.467307    8.627257    8.232529
    5.300000    7.566876    8.133855    7.572756
    5.400000    7.476725    7.822351    7.204585
    5.500000    7.097326    7.403365    6.921126
    5.600000    6.224628    7.155712    6.982106
    5.700000    5.403527    7.712509    6.535027
    5.800000    4.999728    7.668543    5.467334
    5.900000    5.046415    7.310435    5.225794
    6.000000    4.889370    6.854091    5.481466
    6.100000    4.829630    5.889765    5.451370
    6.200000    4.771058    5.619587    5.375603
    6.300000    4.392396    5.469400    5.049845
    6.400000    4.077075    5.349857    4.765125
    6.500000    4.069983    5.247634    4.563030
    6.600000    4.027815    4.873157    4.366493
    6.700000    4.121744    4.792968    4.271723
    6.800000    3.855241    4.540720    4.218847
    6.900000    3.273026    4.389636    4.125140
    7.000000    3.220843    4.329673    4.058353
    7.100000    3.300586    4.292630    3.850965
    7.200000    3.203070    4.371562    3.545054
    7.300000    3.100480    4.264740    3.349355
    7.400000    2.790421    3.952575    3.294690
    7.500000    2.647147    3.940237    3.323234
    7.600000    2.477309    3.754915    3.250339
    7.700000    2.298877    3.452215    3.145456
    7.800000    2.217530    3.355321    2.930368
    7.900000    2.320244    3.199790    2.628382
    8.000000    2.157319    3.262743    2.577656
    8.100000    1.998084    3.350459    2.547715
    8.200000    2.046529    3.285594    2.377009
    8.300000    1.970901    2.892242    2.275777
    8.400000    2.005719    2.470423    2.189971
    8.500000    2.116496    2.397050    2.227616
    8.600000    2.136714    2.255541    2.136883
    8.700000    2.060343    2.020283    2.131557
    8.800000    2.136519    2.092912    2.036850
    8.900000    2.140872    2.189859    2.032417
    9.000000    2.144018    2.148340    2.158874
    9.100000    2.150931    2.178106    2.225455
    9.200000    2.197551    2.241039    2.201957
    9.300000    2.260029    2.199563    2.237620
    9.400000    2.313765    2.052961    2.307482
    9.500000    2.371100    1.942341    2.183316
    9.600000    2.307985    1.982353    2.194011
    9.700000    2.268911    1.926590    2.214582
    9.800000    2.177221    1.945906    2.112151
    9.900000    2.186295    1.984334    2.072386
   10.000000    2.234394    1.857279    2.131827
   10.100000    2.321617    1.798256    2.146423
   10.200000    2.457205    1.797141    2.046247
   10.300000    2.392120    1.899420    2.048050
   10.400000    2.438904    1.940727    2.092739
   10.500000    2.657262    1.850608    2.168718
   10.600000    2.742650    1.837659    2.240762
   10.700000    2.701152    1.867324    2.375305
   10.800000    2.661331    1.825096    2.442807
   10.900000    2.798851    1.802389    2.361291
   11.000000    2.724522    1.877717    2.376351
   11.100000    2.640538    1.959382    2.469938
   11.200000    2.548149    2.013884    2.509905
   11.300000    2.465084    2.038432    2.507238
   11.400000    2.362540    1.957901    2.444024
   11.500000    2.232127    1.917446    2.409583
   12.000000    1.640944    1.714936    2.121987
   12.500000    1.189472    1.474095    1.492200
   13.000000    1.169987    1.013933    1.182844
   13.500000    0.792326    0.754406    0.825984
   14.000000    0.599279    0.648017    0.660125
   14.500000    0.510434    0.515556    0.559318
   15.000000    0.501545    0.456552    0.479403
   15.500000    0.468765    0.394159    0.423915
   16.000000    0.399757    0.386274    0.453274
   16.500000    0.417872    0.383896    0.415981
   17.000000    0.403809    0.399363    0.407776
   17.500000    0.446931    0.395705    0.388321
   18.000000    0.404841    0.383311    0.357437
   18.500000    0.398300    0.367429    0.358508
   19.000000    0.415026    0.373039    0.354065
   19.500000    0.386911    0.384434    0.356433
   20.000000    0.388490    0.437164    0.364882
   20.500000    0.372165    0.600520    0.421299
   21.000000    0.479263    1.006555    0.588740
   21.500000    0.862884    1.577437    0.923464
```

Every transition under 30 eV was moved up by the 0.470 eV that brings the gap to HSE06's, with its dipole kept, and ε₁ was found again. That takes the mean static permittivity from 6.12 to 5.65, with principal values from 4.65 to 6.24.

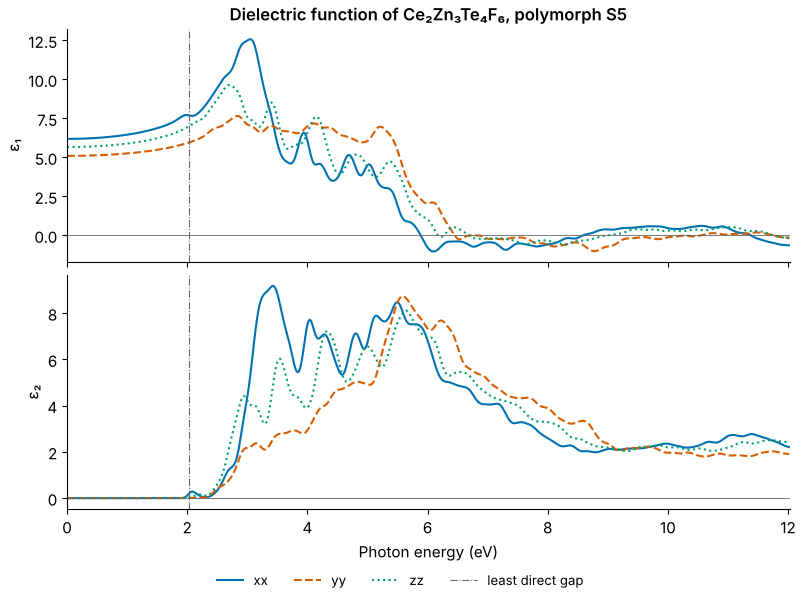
The real (top) and imaginary (bottom) diagonal parts of the dielectric tensor from independent transitions in r²SCAN+rVV10+U, moved up by 0.47 eV to HSE06's gap, smoothed by 0.05 eV.

The table gives the tensor that results, in the axes above, each value as a mean over 0.02 eV. The complex index is n + ik = √ε, the absorption coefficient is α = 4πk/λ, and the reflectance face on is |(√ε − 1)/(√ε + 1)|². In the table n, k and α are those of the mean of the tensor's diagonal, and R is the mean over its three principal polarisations.

| Energy (eV) | ε₁ xx | ε₁ yy | ε₁ zz | ε₁ xy | ε₁ xz | ε₁ yz | ε₂ xx | ε₂ yy | ε₂ zz | ε₂ xy | ε₂ xz | ε₂ yz | n | k | α (1/µm) | R (%) |
| --- | --- | --- | --- | --- | --- | --- | --- | --- | --- | --- | --- | --- | --- | --- | --- | --- |
| 0.0 | 6.19 | 5.10 | 5.67 | -0.18 | 0.03 | 0.65 | 0.00 | 0.00 | 0.00 | 0.00 | 0.00 | 0.00 | 2.377 | 0.000 | 0.00 | 16.5 |
| 0.5 | 6.25 | 5.14 | 5.72 | -0.19 | 0.03 | 0.67 | 0.00 | 0.00 | 0.00 | 0.00 | 0.00 | 0.00 | 2.388 | 0.000 | 0.00 | 16.7 |
| 1.0 | 6.46 | 5.26 | 5.89 | -0.20 | 0.03 | 0.73 | 0.00 | 0.00 | 0.00 | 0.00 | 0.00 | 0.00 | 2.422 | 0.000 | 0.00 | 17.2 |
| 1.1 | 6.52 | 5.29 | 5.94 | -0.21 | 0.03 | 0.75 | 0.00 | 0.00 | 0.00 | 0.00 | 0.00 | 0.00 | 2.432 | 0.000 | 0.00 | 17.3 |
| 1.2 | 6.59 | 5.33 | 6.00 | -0.22 | 0.03 | 0.77 | 0.00 | 0.00 | 0.00 | 0.00 | 0.00 | 0.00 | 2.444 | 0.000 | 0.00 | 17.5 |
| 1.3 | 6.67 | 5.38 | 6.06 | -0.22 | 0.03 | 0.79 | 0.00 | 0.00 | 0.00 | 0.00 | 0.00 | 0.00 | 2.457 | 0.000 | 0.00 | 17.6 |
| 1.4 | 6.77 | 5.43 | 6.14 | -0.23 | 0.03 | 0.82 | 0.00 | 0.00 | 0.00 | 0.00 | 0.00 | 0.00 | 2.472 | 0.000 | 0.00 | 17.8 |
| 1.5 | 6.87 | 5.49 | 6.23 | -0.24 | 0.03 | 0.85 | 0.00 | 0.00 | 0.00 | 0.00 | 0.00 | 0.00 | 2.489 | 0.000 | 0.00 | 18.1 |
| 1.6 | 7.00 | 5.55 | 6.33 | -0.25 | 0.02 | 0.89 | 0.00 | 0.00 | 0.00 | 0.00 | 0.00 | 0.00 | 2.508 | 0.000 | 0.00 | 18.3 |
| 1.7 | 7.14 | 5.62 | 6.44 | -0.27 | 0.02 | 0.93 | 0.00 | 0.00 | 0.00 | 0.00 | 0.00 | 0.00 | 2.530 | 0.000 | 0.00 | 18.6 |
| 1.8 | 7.33 | 5.71 | 6.57 | -0.29 | 0.02 | 0.99 | 0.00 | 0.00 | 0.00 | 0.00 | 0.00 | 0.00 | 2.557 | 0.000 | 0.00 | 19.0 |
| 1.9 | 7.61 | 5.81 | 6.73 | -0.33 | 0.01 | 1.05 | 0.00 | 0.00 | 0.00 | 0.00 | 0.00 | 0.00 | 2.592 | 0.000 | 0.00 | 19.4 |
| 2.0 | 7.76 | 5.92 | 6.93 | -0.33 | 0.02 | 1.14 | 0.00 | 0.00 | 0.00 | 0.00 | 0.00 | 0.00 | 2.621 | 0.000 | 0.00 | 19.8 |
| 2.1 | 7.61 | 6.05 | 7.19 | -0.28 | 0.11 | 1.24 | 0.33 | 0.02 | 0.07 | -0.04 | -0.02 | 0.03 | 2.636 | 0.026 | 0.55 | 20.0 |
| 2.2 | 7.89 | 6.20 | 7.36 | -0.34 | 0.06 | 1.33 | 0.09 | 0.03 | 0.19 | 0.03 | 0.10 | 0.07 | 2.674 | 0.019 | 0.43 | 20.5 |
| 2.3 | 8.31 | 6.41 | 7.60 | -0.43 | -0.02 | 1.46 | 0.03 | 0.02 | 0.10 | 0.02 | 0.05 | 0.04 | 2.728 | 0.009 | 0.20 | 21.2 |
| 2.4 | 8.86 | 6.76 | 8.22 | -0.50 | 0.05 | 1.77 | 0.08 | 0.13 | 0.17 | -0.02 | 0.04 | 0.12 | 2.819 | 0.022 | 0.55 | 22.3 |
| 2.5 | 9.44 | 6.93 | 8.70 | -0.52 | 0.08 | 1.94 | 0.31 | 0.46 | 0.62 | -0.06 | 0.20 | 0.39 | 2.892 | 0.080 | 2.02 | 23.2 |
| 2.6 | 10.10 | 7.05 | 9.32 | -0.63 | -0.22 | 2.19 | 0.76 | 0.54 | 1.05 | 0.11 | 0.56 | 0.53 | 2.973 | 0.131 | 3.46 | 24.2 |
| 2.7 | 10.36 | 7.36 | 9.75 | -1.21 | -1.14 | 2.50 | 1.33 | 0.78 | 2.24 | -0.06 | 0.11 | 1.07 | 3.035 | 0.239 | 6.53 | 24.9 |
| 2.8 | 11.11 | 7.65 | 9.40 | -1.38 | -0.84 | 2.49 | 1.36 | 1.19 | 3.25 | -0.78 | -1.01 | 1.75 | 3.080 | 0.314 | 8.91 | 25.7 |
| 2.9 | 12.39 | 7.62 | 8.86 | -1.00 | 0.06 | 2.02 | 2.83 | 2.04 | 4.45 | -1.71 | -1.55 | 2.67 | 3.142 | 0.494 | 14.53 | 27.4 |
| 3.0 | 12.42 | 7.01 | 7.31 | 0.33 | 1.37 | 1.03 | 4.26 | 2.15 | 4.19 | -1.63 | -0.74 | 2.44 | 3.041 | 0.581 | 17.67 | 27.1 |
| 3.1 | 12.69 | 7.03 | 7.48 | 0.25 | 0.62 | 1.07 | 6.50 | 2.35 | 4.04 | -0.65 | 0.72 | 2.52 | 3.090 | 0.695 | 21.83 | 27.6 |
| 3.2 | 10.87 | 6.53 | 6.77 | -0.21 | -0.68 | 0.39 | 8.51 | 2.34 | 3.78 | -1.20 | -0.27 | 2.40 | 2.956 | 0.825 | 26.75 | 27.2 |
| 3.3 | 8.95 | 6.78 | 7.54 | 0.93 | 0.69 | 0.67 | 8.86 | 1.99 | 2.92 | -1.41 | -1.22 | 1.89 | 2.896 | 0.792 | 26.50 | 27.1 |
| 3.4 | 7.78 | 7.12 | 8.90 | 1.04 | 1.21 | 1.09 | 9.24 | 2.45 | 4.34 | -0.10 | 0.03 | 2.70 | 2.957 | 0.903 | 31.12 | 28.6 |
| 3.5 | 5.77 | 6.83 | 7.59 | 0.14 | 0.62 | 0.06 | 8.97 | 2.78 | 6.16 | -0.05 | 0.60 | 3.33 | 2.804 | 1.065 | 37.77 | 29.1 |
| 3.6 | 4.81 | 6.66 | 5.76 | 0.11 | -0.23 | -0.89 | 7.63 | 2.79 | 5.85 | -0.77 | -0.01 | 2.98 | 2.611 | 1.038 | 37.89 | 27.9 |
| 3.7 | 4.59 | 6.70 | 5.46 | 1.00 | 0.66 | -1.36 | 6.82 | 2.88 | 4.62 | -0.76 | -0.67 | 2.20 | 2.542 | 0.938 | 35.19 | 26.6 |
| 3.8 | 4.83 | 6.54 | 5.92 | 1.11 | 1.31 | -1.12 | 5.38 | 2.95 | 4.41 | 0.20 | -0.04 | 1.37 | 2.542 | 0.836 | 32.18 | 24.6 |
| 3.9 | 6.64 | 6.57 | 5.72 | 0.52 | 1.35 | -0.53 | 5.57 | 2.77 | 4.17 | 0.59 | 0.82 | 1.31 | 2.634 | 0.792 | 31.31 | 24.1 |
| 4.0 | 6.37 | 7.06 | 6.59 | -0.02 | 0.51 | -0.44 | 7.92 | 2.89 | 3.78 | 0.50 | 1.55 | 1.67 | 2.732 | 0.890 | 36.08 | 26.4 |
| 4.1 | 4.28 | 7.21 | 7.55 | -0.22 | -0.34 | -0.50 | 7.30 | 3.39 | 4.50 | 0.15 | 1.13 | 1.60 | 2.689 | 0.941 | 39.10 | 27.2 |
| 4.2 | 4.76 | 7.06 | 7.64 | -0.04 | -0.51 | -0.40 | 6.80 | 3.93 | 6.29 | -0.13 | 0.58 | 2.18 | 2.748 | 1.032 | 43.94 | 28.1 |
| 4.3 | 4.10 | 6.87 | 6.06 | 0.00 | -0.26 | -1.31 | 7.24 | 3.95 | 7.36 | 0.28 | 0.43 | 2.30 | 2.653 | 1.166 | 50.80 | 29.2 |
| 4.4 | 3.40 | 6.96 | 4.75 | -0.60 | -0.62 | -1.63 | 6.40 | 4.41 | 7.04 | 0.02 | 0.44 | 1.75 | 2.533 | 1.175 | 52.40 | 28.6 |
| 4.5 | 3.58 | 6.53 | 3.75 | -0.38 | -0.59 | -1.83 | 5.67 | 4.71 | 6.28 | -0.61 | -0.33 | 1.46 | 2.433 | 1.141 | 52.05 | 27.2 |
| 4.6 | 4.60 | 6.39 | 4.09 | 0.06 | 0.13 | -1.66 | 5.11 | 4.71 | 5.01 | -0.54 | -0.30 | 0.84 | 2.457 | 1.006 | 46.90 | 25.1 |
| 4.7 | 5.37 | 6.28 | 4.86 | 0.20 | 0.15 | -1.28 | 6.35 | 4.89 | 5.04 | -0.33 | 0.00 | 1.02 | 2.573 | 1.055 | 50.26 | 26.4 |
| 4.8 | 4.40 | 6.11 | 5.25 | -0.02 | 0.14 | -1.54 | 7.39 | 5.06 | 5.56 | -0.06 | -0.03 | 1.20 | 2.572 | 1.167 | 56.76 | 28.1 |
| 4.9 | 3.59 | 5.94 | 5.09 | -0.36 | 0.39 | -1.76 | 6.49 | 4.99 | 6.25 | -0.38 | 0.03 | 1.01 | 2.503 | 1.180 | 58.62 | 27.8 |
| 5.0 | 4.73 | 6.00 | 4.33 | -0.26 | 0.46 | -2.14 | 6.52 | 4.94 | 6.68 | -0.79 | 0.48 | 0.83 | 2.538 | 1.191 | 60.35 | 28.2 |
| 5.1 | 4.18 | 6.53 | 3.73 | 0.25 | -0.09 | -2.06 | 8.02 | 4.88 | 6.26 | -1.29 | 0.76 | 0.00 | 2.531 | 1.261 | 65.20 | 29.0 |
| 5.2 | 3.13 | 7.08 | 3.78 | 1.14 | -0.54 | -1.45 | 7.76 | 5.84 | 5.66 | -0.81 | 0.28 | -0.04 | 2.510 | 1.279 | 67.40 | 29.3 |
| 5.3 | 3.03 | 6.76 | 4.59 | 1.08 | -0.12 | -1.42 | 7.59 | 6.85 | 5.74 | -0.23 | -0.46 | 0.04 | 2.555 | 1.316 | 70.71 | 29.7 |
| 5.4 | 3.02 | 6.38 | 4.84 | 1.17 | 0.86 | -1.09 | 8.01 | 7.63 | 6.79 | 0.32 | 0.13 | 0.14 | 2.608 | 1.433 | 78.44 | 31.6 |
| 5.5 | 1.92 | 5.49 | 4.11 | 0.39 | 0.17 | -1.54 | 8.69 | 8.55 | 7.64 | 0.88 | 1.09 | 0.69 | 2.547 | 1.628 | 90.73 | 33.7 |
| 5.6 | 0.87 | 4.19 | 3.34 | -0.18 | -0.54 | -2.21 | 7.88 | 8.82 | 8.10 | 0.39 | 0.53 | 0.05 | 2.401 | 1.722 | 97.72 | 35.0 |
| 5.7 | 0.93 | 3.21 | 2.07 | -0.13 | -0.19 | -1.98 | 7.46 | 8.45 | 8.04 | 0.10 | 0.24 | -0.67 | 2.272 | 1.758 | 101.55 | 35.0 |
| 5.8 | 0.56 | 2.65 | 1.56 | -0.24 | -0.34 | -1.45 | 7.54 | 8.01 | 7.46 | -0.05 | 0.41 | -0.99 | 2.171 | 1.766 | 103.84 | 34.7 |
| 5.9 | -0.08 | 2.26 | 1.23 | -0.15 | -0.39 | -0.97 | 7.45 | 7.77 | 7.11 | -0.40 | 0.11 | -0.89 | 2.082 | 1.788 | 106.90 | 34.9 |
| 6.0 | -0.84 | 1.98 | 1.08 | 0.17 | -0.15 | -0.87 | 6.87 | 7.25 | 6.91 | -0.53 | 0.11 | -0.55 | 1.973 | 1.776 | 108.01 | 34.9 |
| 6.1 | -1.09 | 2.21 | 0.52 | 0.51 | -0.23 | -1.18 | 5.95 | 7.30 | 7.00 | -0.43 | 0.21 | -0.61 | 1.913 | 1.765 | 109.10 | 35.3 |
| 6.2 | -0.84 | 1.68 | -0.23 | 0.55 | -0.14 | -0.94 | 5.19 | 7.76 | 6.17 | -0.01 | 0.13 | -1.08 | 1.814 | 1.757 | 110.39 | 35.3 |
| 6.3 | -0.41 | 0.86 | 0.11 | 0.24 | -0.16 | -0.47 | 5.02 | 7.53 | 5.30 | 0.04 | 0.36 | -0.96 | 1.752 | 1.698 | 108.44 | 33.3 |
| 6.4 | -0.40 | 0.34 | 0.57 | 0.21 | -0.42 | -0.41 | 4.99 | 7.25 | 5.30 | -0.19 | 0.31 | -0.78 | 1.735 | 1.685 | 109.30 | 32.8 |
| 6.5 | -0.37 | -0.32 | 0.46 | 0.41 | -0.42 | -0.18 | 4.86 | 6.56 | 5.49 | -0.26 | 0.18 | -0.76 | 1.667 | 1.691 | 111.39 | 33.0 |
| 6.6 | -0.42 | -0.15 | 0.25 | 0.59 | -0.50 | -0.09 | 4.82 | 5.74 | 5.43 | -0.15 | 0.14 | -0.33 | 1.616 | 1.649 | 110.29 | 32.5 |
| 6.7 | -0.65 | 0.03 | -0.05 | 0.67 | -0.53 | -0.44 | 4.73 | 5.62 | 5.31 | 0.12 | 0.00 | -0.22 | 1.582 | 1.651 | 112.11 | 33.2 |
| 6.8 | -0.76 | -0.01 | -0.23 | 0.44 | -0.49 | -0.47 | 4.25 | 5.40 | 4.93 | 0.31 | -0.12 | -0.42 | 1.506 | 1.614 | 111.22 | 32.9 |
| 6.9 | -0.50 | 0.00 | -0.20 | 0.32 | -0.44 | -0.33 | 4.05 | 5.34 | 4.70 | 0.20 | -0.20 | -0.37 | 1.495 | 1.571 | 109.88 | 31.7 |
| 7.0 | -0.44 | -0.27 | -0.23 | 0.40 | -0.38 | -0.43 | 4.05 | 5.13 | 4.50 | 0.23 | -0.29 | -0.21 | 1.460 | 1.563 | 110.87 | 31.7 |
| 7.1 | -0.43 | -0.19 | -0.19 | 0.28 | -0.23 | -0.62 | 4.05 | 4.84 | 4.34 | 0.41 | -0.34 | -0.29 | 1.439 | 1.531 | 110.15 | 31.1 |
| 7.2 | -0.69 | -0.25 | -0.17 | 0.07 | -0.16 | -0.66 | 4.12 | 4.72 | 4.26 | 0.26 | -0.23 | -0.48 | 1.416 | 1.541 | 112.45 | 31.6 |
| 7.3 | -1.00 | -0.25 | -0.22 | 0.21 | -0.25 | -0.58 | 3.65 | 4.48 | 4.20 | 0.13 | -0.26 | -0.60 | 1.351 | 1.521 | 112.53 | 32.1 |
| 7.4 | -0.72 | -0.15 | -0.29 | 0.23 | -0.17 | -0.49 | 3.20 | 4.36 | 4.10 | 0.24 | -0.44 | -0.70 | 1.327 | 1.465 | 109.90 | 30.8 |
| 7.5 | -0.47 | -0.14 | -0.42 | 0.21 | 0.11 | -0.31 | 3.28 | 4.32 | 4.03 | 0.24 | -0.47 | -0.66 | 1.332 | 1.455 | 110.60 | 29.8 |
| 7.6 | -0.56 | -0.13 | -0.58 | 0.21 | 0.33 | -0.43 | 3.28 | 4.32 | 3.76 | 0.29 | -0.21 | -0.62 | 1.301 | 1.455 | 112.07 | 30.5 |
| 7.7 | -0.61 | -0.30 | -0.52 | 0.17 | 0.20 | -0.28 | 3.19 | 4.36 | 3.48 | 0.37 | 0.13 | -0.84 | 1.271 | 1.446 | 112.86 | 30.7 |
| 7.8 | -0.74 | -0.54 | -0.40 | 0.04 | -0.13 | -0.09 | 3.00 | 4.16 | 3.32 | 0.39 | 0.11 | -0.70 | 1.220 | 1.432 | 113.19 | 30.3 |
| 7.9 | -0.66 | -0.49 | -0.30 | -0.01 | -0.19 | -0.16 | 2.74 | 3.92 | 3.30 | 0.36 | -0.06 | -0.59 | 1.199 | 1.385 | 110.88 | 29.3 |
| 8.0 | -0.60 | -0.58 | -0.34 | -0.14 | -0.17 | -0.18 | 2.60 | 3.93 | 3.29 | 0.33 | -0.23 | -0.71 | 1.185 | 1.382 | 112.05 | 29.5 |
| 8.1 | -0.52 | -0.75 | -0.41 | -0.15 | 0.03 | -0.07 | 2.43 | 3.66 | 3.23 | 0.14 | -0.31 | -0.71 | 1.140 | 1.363 | 111.93 | 29.3 |
| 8.2 | -0.38 | -0.65 | -0.54 | 0.00 | 0.16 | -0.09 | 2.25 | 3.42 | 3.10 | 0.14 | -0.15 | -0.71 | 1.106 | 1.322 | 109.85 | 28.6 |
| 8.3 | -0.16 | -0.61 | -0.60 | -0.04 | 0.09 | -0.03 | 2.24 | 3.30 | 2.84 | 0.25 | -0.05 | -0.83 | 1.089 | 1.282 | 107.86 | 27.6 |
| 8.4 | -0.20 | -0.47 | -0.44 | -0.12 | 0.03 | 0.14 | 2.31 | 3.19 | 2.58 | 0.18 | -0.06 | -0.87 | 1.083 | 1.242 | 105.76 | 26.1 |
| 8.5 | -0.19 | -0.43 | -0.30 | -0.09 | 0.04 | 0.31 | 2.07 | 3.30 | 2.60 | 0.16 | -0.10 | -0.86 | 1.087 | 1.222 | 105.24 | 25.1 |
| 8.6 | 0.05 | -0.63 | -0.35 | -0.13 | 0.08 | 0.50 | 2.02 | 3.37 | 2.48 | 0.20 | -0.09 | -0.76 | 1.080 | 1.215 | 105.88 | 24.5 |
| 8.7 | 0.10 | -0.95 | -0.26 | -0.22 | 0.11 | 0.61 | 2.03 | 3.19 | 2.35 | 0.14 | -0.11 | -0.57 | 1.044 | 1.209 | 106.59 | 24.8 |
| 8.8 | 0.24 | -1.05 | -0.18 | -0.22 | 0.21 | 0.61 | 1.96 | 2.74 | 2.24 | 0.02 | -0.05 | -0.38 | 1.003 | 1.154 | 102.94 | 24.4 |
| 8.9 | 0.38 | -0.82 | -0.04 | -0.14 | 0.19 | 0.55 | 2.05 | 2.43 | 2.20 | -0.03 | 0.12 | -0.25 | 1.018 | 1.093 | 98.61 | 23.0 |
| 9.0 | 0.39 | -0.69 | -0.01 | -0.11 | 0.04 | 0.48 | 2.14 | 2.38 | 2.20 | -0.02 | 0.18 | -0.17 | 1.033 | 1.083 | 98.80 | 22.5 |
| 9.1 | 0.35 | -0.65 | 0.07 | -0.11 | -0.05 | 0.42 | 2.11 | 2.17 | 2.12 | -0.04 | 0.11 | -0.15 | 1.014 | 1.052 | 97.00 | 21.9 |
| 9.2 | 0.45 | -0.37 | 0.11 | -0.10 | -0.04 | 0.41 | 2.07 | 2.01 | 2.12 | -0.06 | 0.06 | -0.14 | 1.033 | 1.001 | 93.35 | 20.1 |
| 9.3 | 0.48 | -0.18 | 0.21 | -0.08 | -0.06 | 0.41 | 2.14 | 2.14 | 2.01 | -0.11 | 0.07 | -0.08 | 1.066 | 0.984 | 92.79 | 19.1 |
| 9.4 | 0.49 | -0.20 | 0.38 | 0.02 | -0.11 | 0.35 | 2.14 | 2.18 | 2.06 | -0.13 | 0.01 | -0.04 | 1.087 | 0.978 | 93.20 | 18.6 |
| 9.5 | 0.52 | -0.14 | 0.41 | 0.09 | -0.05 | 0.31 | 2.15 | 2.15 | 2.19 | -0.06 | -0.07 | -0.06 | 1.105 | 0.979 | 94.30 | 18.5 |
| 9.6 | 0.56 | -0.10 | 0.35 | 0.05 | 0.02 | 0.31 | 2.16 | 2.20 | 2.23 | 0.03 | -0.03 | -0.10 | 1.115 | 0.985 | 95.82 | 18.4 |
| 9.7 | 0.59 | -0.16 | 0.36 | -0.01 | 0.00 | 0.41 | 2.22 | 2.24 | 2.20 | 0.00 | 0.03 | -0.06 | 1.119 | 0.992 | 97.56 | 18.8 |
| 9.8 | 0.58 | -0.25 | 0.40 | 0.01 | -0.04 | 0.38 | 2.27 | 2.16 | 2.27 | -0.03 | 0.01 | 0.08 | 1.115 | 1.000 | 99.37 | 19.4 |
| 9.9 | 0.57 | -0.23 | 0.28 | 0.04 | -0.03 | 0.29 | 2.34 | 2.01 | 2.28 | -0.05 | -0.01 | 0.12 | 1.102 | 1.003 | 100.67 | 19.6 |
| 10.0 | 0.45 | -0.11 | 0.29 | 0.10 | -0.02 | 0.20 | 2.37 | 1.95 | 2.17 | 0.00 | -0.01 | 0.10 | 1.092 | 0.990 | 100.36 | 19.0 |
| 10.1 | 0.41 | -0.08 | 0.33 | 0.07 | -0.03 | 0.19 | 2.29 | 1.98 | 2.21 | 0.05 | 0.01 | 0.03 | 1.093 | 0.987 | 101.09 | 18.8 |
| 10.2 | 0.40 | -0.04 | 0.25 | 0.04 | -0.06 | 0.23 | 2.24 | 1.91 | 2.18 | 0.07 | 0.00 | 0.02 | 1.078 | 0.978 | 101.15 | 18.6 |
| 10.3 | 0.47 | 0.01 | 0.28 | -0.01 | -0.05 | 0.25 | 2.17 | 1.98 | 2.09 | 0.06 | -0.05 | 0.06 | 1.084 | 0.960 | 100.21 | 18.0 |
| 10.4 | 0.55 | -0.09 | 0.37 | -0.01 | -0.01 | 0.23 | 2.20 | 1.95 | 2.08 | 0.01 | -0.04 | 0.08 | 1.088 | 0.953 | 100.49 | 18.0 |
| 10.5 | 0.59 | -0.04 | 0.38 | 0.02 | -0.02 | 0.21 | 2.25 | 1.83 | 2.16 | -0.01 | -0.02 | 0.08 | 1.099 | 0.947 | 100.79 | 17.7 |
| 10.6 | 0.63 | 0.04 | 0.30 | 0.06 | -0.02 | 0.22 | 2.38 | 1.79 | 2.12 | 0.02 | -0.04 | 0.09 | 1.104 | 0.948 | 101.81 | 17.7 |
| 10.7 | 0.50 | 0.15 | 0.36 | 0.03 | 0.01 | 0.22 | 2.46 | 1.82 | 2.04 | 0.08 | -0.04 | 0.10 | 1.111 | 0.948 | 102.78 | 17.4 |
| 10.8 | 0.50 | 0.14 | 0.45 | -0.02 | 0.02 | 0.23 | 2.37 | 1.92 | 2.05 | 0.03 | -0.01 | 0.13 | 1.120 | 0.945 | 103.42 | 17.2 |
| 10.9 | 0.60 | 0.05 | 0.50 | 0.01 | -0.01 | 0.20 | 2.50 | 1.92 | 2.11 | 0.02 | 0.00 | 0.17 | 1.139 | 0.955 | 105.52 | 17.5 |
| 11.0 | 0.48 | 0.06 | 0.52 | -0.01 | 0.02 | 0.16 | 2.71 | 1.84 | 2.19 | 0.01 | -0.02 | 0.17 | 1.146 | 0.980 | 109.25 | 18.1 |
| 11.1 | 0.27 | 0.11 | 0.53 | 0.04 | 0.02 | 0.15 | 2.74 | 1.85 | 2.28 | -0.01 | 0.03 | 0.16 | 1.143 | 1.001 | 112.66 | 18.5 |
| 11.2 | 0.15 | 0.08 | 0.46 | 0.07 | -0.03 | 0.16 | 2.67 | 1.86 | 2.42 | 0.05 | 0.05 | 0.17 | 1.131 | 1.024 | 116.22 | 19.3 |
| 11.3 | 0.15 | 0.10 | 0.29 | 0.02 | -0.07 | 0.15 | 2.69 | 1.81 | 2.42 | 0.08 | 0.01 | 0.19 | 1.117 | 1.033 | 118.31 | 19.7 |
| 11.4 | -0.05 | 0.17 | 0.27 | -0.01 | -0.03 | 0.14 | 2.80 | 1.81 | 2.34 | 0.04 | -0.04 | 0.22 | 1.108 | 1.047 | 120.95 | 20.0 |
| 11.5 | -0.23 | 0.20 | 0.29 | 0.04 | -0.01 | 0.09 | 2.68 | 1.91 | 2.40 | 0.05 | 0.01 | 0.24 | 1.101 | 1.060 | 123.53 | 20.5 |
| 11.6 | -0.33 | 0.14 | 0.20 | -0.01 | -0.05 | 0.06 | 2.63 | 1.98 | 2.49 | 0.10 | 0.02 | 0.20 | 1.089 | 1.088 | 127.86 | 21.5 |
| 11.7 | -0.44 | 0.06 | 0.08 | -0.06 | -0.08 | 0.08 | 2.51 | 2.03 | 2.51 | 0.04 | -0.01 | 0.21 | 1.061 | 1.108 | 131.35 | 22.6 |
| 11.8 | -0.52 | -0.06 | -0.05 | -0.03 | -0.05 | 0.07 | 2.45 | 2.02 | 2.49 | -0.01 | -0.07 | 0.23 | 1.029 | 1.127 | 134.75 | 23.7 |
| 11.9 | -0.62 | -0.11 | -0.13 | 0.01 | 0.01 | 0.06 | 2.32 | 1.94 | 2.44 | -0.03 | -0.01 | 0.25 | 0.991 | 1.126 | 135.86 | 24.4 |
| 12.0 | -0.63 | -0.15 | -0.18 | 0.08 | -0.09 | 0.04 | 2.20 | 1.91 | 2.42 | 0.02 | 0.00 | 0.30 | 0.969 | 1.122 | 136.48 | 24.7 |
| 12.5 | -0.93 | -0.35 | -0.57 | 0.05 | 0.00 | -0.19 | 1.57 | 1.69 | 2.12 | 0.01 | -0.06 | 0.21 | 0.800 | 1.121 | 142.03 | 29.2 |
| 13.0 | -0.49 | -0.53 | -0.84 | -0.06 | 0.02 | -0.13 | 1.19 | 1.45 | 1.45 | 0.03 | -0.05 | 0.03 | 0.662 | 1.029 | 135.63 | 30.6 |
| 13.5 | -0.56 | -0.48 | -0.70 | -0.05 | -0.02 | -0.06 | 1.14 | 1.00 | 1.15 | 0.01 | -0.01 | 0.02 | 0.574 | 0.955 | 130.64 | 32.2 |
| 14.0 | -0.44 | -0.28 | -0.40 | 0.01 | 0.00 | -0.05 | 0.76 | 0.73 | 0.84 | 0.02 | -0.02 | 0.01 | 0.495 | 0.786 | 111.53 | 30.6 |
| 14.5 | -0.16 | -0.07 | -0.21 | 0.01 | 0.00 | -0.03 | 0.59 | 0.65 | 0.66 | 0.04 | 0.00 | 0.03 | 0.502 | 0.629 | 92.51 | 24.4 |
| 15.0 | 0.01 | 0.05 | -0.10 | -0.03 | 0.01 | -0.06 | 0.51 | 0.51 | 0.55 | 0.02 | -0.01 | 0.01 | 0.506 | 0.518 | 78.75 | 20.2 |
| 15.5 | 0.12 | 0.19 | 0.08 | -0.02 | 0.00 | -0.06 | 0.50 | 0.46 | 0.48 | -0.01 | -0.02 | 0.03 | 0.560 | 0.429 | 67.44 | 14.5 |
| 16.0 | 0.23 | 0.31 | 0.20 | -0.02 | 0.02 | -0.05 | 0.47 | 0.39 | 0.42 | -0.01 | 0.00 | 0.00 | 0.610 | 0.351 | 56.91 | 10.3 |
| 16.5 | 0.33 | 0.44 | 0.30 | -0.03 | 0.01 | -0.05 | 0.40 | 0.39 | 0.46 | 0.00 | 0.00 | 0.03 | 0.672 | 0.308 | 51.59 | 7.2 |
| 17.0 | 0.41 | 0.51 | 0.35 | 0.01 | 0.01 | -0.05 | 0.41 | 0.38 | 0.41 | -0.01 | 0.00 | 0.01 | 0.708 | 0.284 | 48.97 | 5.7 |
| 17.5 | 0.50 | 0.58 | 0.44 | -0.01 | 0.02 | -0.05 | 0.41 | 0.40 | 0.41 | 0.01 | -0.02 | 0.00 | 0.760 | 0.265 | 47.05 | 4.2 |
| 18.0 | 0.53 | 0.65 | 0.48 | -0.01 | 0.01 | -0.06 | 0.45 | 0.40 | 0.39 | 0.01 | 0.00 | 0.01 | 0.789 | 0.261 | 47.56 | 3.6 |
| 18.5 | 0.57 | 0.68 | 0.55 | -0.01 | 0.01 | -0.08 | 0.40 | 0.38 | 0.36 | 0.00 | 0.01 | -0.01 | 0.810 | 0.235 | 43.98 | 2.9 |
| 19.0 | 0.65 | 0.76 | 0.63 | -0.01 | 0.01 | -0.09 | 0.40 | 0.37 | 0.36 | 0.02 | 0.00 | 0.00 | 0.855 | 0.220 | 42.29 | 2.1 |
| 19.5 | 0.69 | 0.85 | 0.69 | -0.01 | 0.01 | -0.08 | 0.42 | 0.37 | 0.35 | -0.01 | -0.01 | -0.02 | 0.889 | 0.213 | 42.16 | 1.7 |
| 20.0 | 0.75 | 0.94 | 0.76 | -0.01 | -0.01 | -0.10 | 0.38 | 0.38 | 0.36 | 0.00 | 0.01 | -0.01 | 0.926 | 0.202 | 40.90 | 1.4 |
| 20.5 | 0.84 | 1.11 | 0.82 | 0.00 | 0.01 | -0.13 | 0.39 | 0.44 | 0.36 | 0.00 | 0.01 | -0.05 | 0.981 | 0.201 | 41.82 | 1.2 |
| 21.0 | 0.95 | 1.31 | 0.98 | -0.01 | 0.01 | -0.15 | 0.37 | 0.60 | 0.42 | -0.01 | 0.00 | -0.11 | 1.063 | 0.219 | 46.68 | 1.4 |
| 21.5 | 1.18 | 1.53 | 1.14 | -0.01 | 0.00 | -0.18 | 0.49 | 1.06 | 0.61 | 0.01 | 0.00 | -0.25 | 1.173 | 0.307 | 66.82 | 2.7 |
| 22.0 | 1.22 | 0.90 | 0.98 | -0.04 | 0.01 | 0.08 | 0.88 | 1.56 | 0.92 | 0.03 | 0.00 | -0.30 | 1.132 | 0.496 | 110.55 | 5.7 |

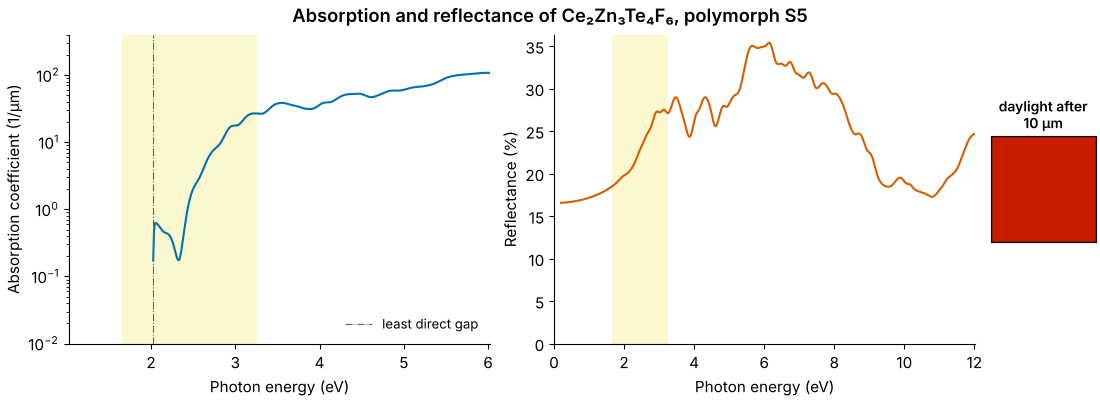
The absorption coefficient of the mean permittivity (left), and the reflectance face on as a mean over polarisations, smoothed by 0.05 eV (middle), moved up by 0.47 eV to HSE06's gap. Yellow marks the visible range. The square is the colour of daylight after 10 µm of the crystal, with no loss to reflection.

Daylight that has passed 10 µm of the crystal has the CIELAB coordinates L* 43, a* 62, b* 72, which is red. With no shift it has L* 2, a* 19, b* 4, which is black. Daylight and the eye are the CIE's standards, D65 and the observer of 1931.

These are the most prominent peaks of the mean ε₂ between bands below 12 eV, after smoothing by 0.1 eV. The shares are those of the transitions within 0.25 eV of each, by the shells on which they start and end.

| Energy (eV) | ε₂ | Largest shares |
| --- | --- | --- |
| 3.50 | 5.54 | Te p → Te p 36%, Te p → Zn s 18% and Te p → Te s 9% |
| 5.58 | 8.12 | Te p → Ce f 28%, Te p → Ce d 11% and Te p → Te p 10% |

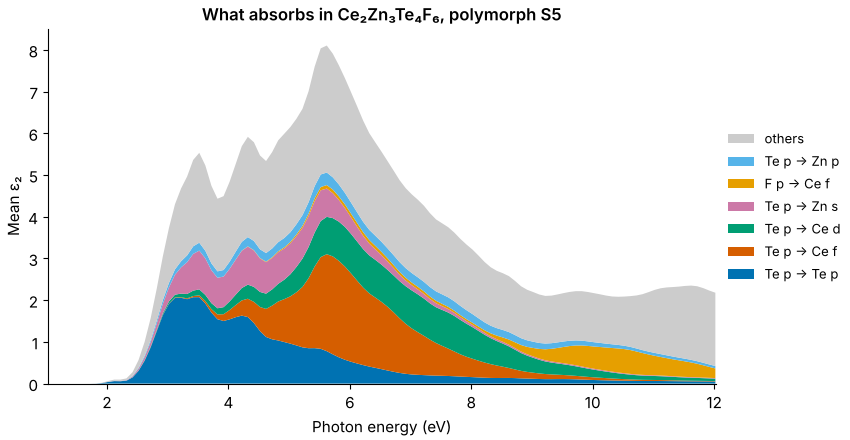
The mean ε₂, moved up by 0.47 eV to HSE06's gap, smoothed by 0.1 eV and split by the shells on which its transitions start and end. The shares are those at the coarser mesh's points, by the states' weights in the atoms' spheres.

#### Energy loss and films

A fast electron loses energy in proportion to −Im(1/ε), which peaks at a plasmon, where ε₁ passes through zero. A peak at which ε₁ stays far from zero comes from transitions between bands, and the main plasmon can lie above the range shown. Local fields, which are left out, move such peaks, and transitions above 30 eV count here only by their static part.

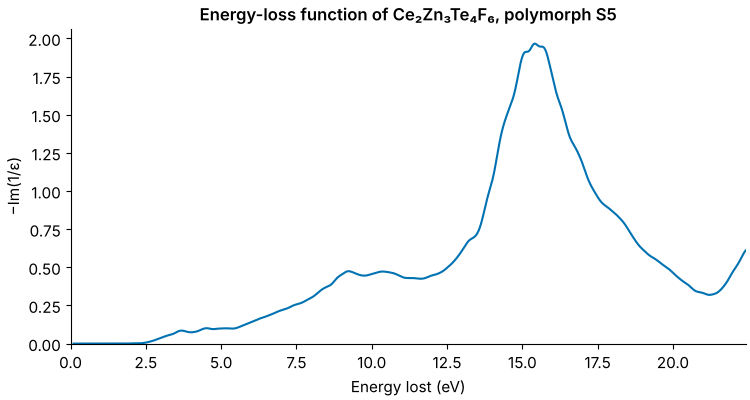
The loss function of the mean permittivity, as fast electrons would see it at small angles, moved up by 0.47 eV to HSE06's gap, smoothed by 0.1 eV.

| Peak (eV) | −Im(1/ε) | ε₁ there | ε₂ there |
| --- | --- | --- | --- |
| 15.42 | 1.97 | 0.10 | 0.48 |

A free-standing film of thickness d passes the share |(1 − r²) e^(iδ) / (1 − r² e^(2iδ))|² of the light, with r = (√ε − 1)/(√ε + 1) and δ = 2π √ε d/λ. The table gives it in %, for the mean permittivity.

| Wavelength (nm) | 50 nm | 200 nm | 1000 nm |
| --- | --- | --- | --- |
| 193 | 0.4 | 0.0 | 0.0 |
| 248 | 3.2 | 0.0 | 0.0 |
| 355 | 9.6 | 0.0 | 0.0 |
| 405 | 22.2 | 1.2 | 0.0 |
| 486 | 36.9 | 26.9 | 4.3 |
| 589 | 43.8 | 61.1 | 47.1 |
| 656 | 48.0 | 46.7 | 87.9 |
| 1064 | 69.0 | 93.6 | 51.1 |
| 1550 | 82.2 | 53.9 | 90.8 |
| 2500 | 92.2 | 54.3 | 93.0 |

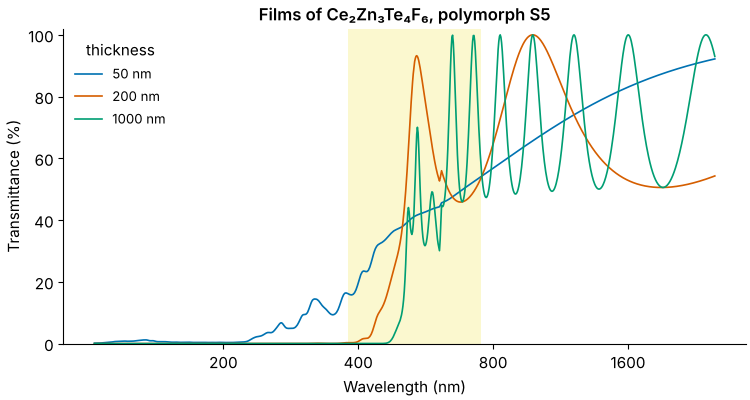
The transmittance of free-standing films of fine grains, with their interference fringes, moved up by 0.47 eV to HSE06's gap. Yellow marks the visible range.

#### Refractive index

Under the gap the principal indices are the roots of the tensor's eigenvalues, and the birefringence is the greatest less the least. The lattice's part, which lowers the index in the infrared, is left out.

| Wavelength (nm) | Least | Middle | Greatest | Mean | Birefringence |
| --- | --- | --- | --- | --- | --- |
| 656 | 2.255 | 2.703 | 2.776 | 2.578 | 0.521 |
| 1064 | 2.190 | 2.534 | 2.577 | 2.434 | 0.387 |
| 1550 | 2.172 | 2.494 | 2.533 | 2.400 | 0.361 |
| 2500 | 2.162 | 2.473 | 2.512 | 2.382 | 0.349 |
| 5000 | 2.158 | 2.464 | 2.502 | 2.375 | 0.344 |

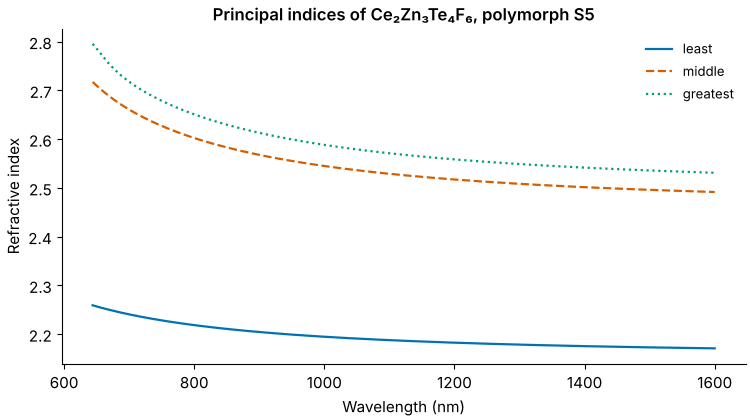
The three principal refractive indices where the crystal doesn't absorb by direct transitions, moved up by 0.47 eV to HSE06's gap. The lattice's part is left out.

Up to 1.52 eV the mean permittivity fits Sellmeier's form n² = 3.1359 + 2.5148 λ²/(λ² − 0.12145), with λ in µm, and misses by 2.2e-04 as a root mean square. From it come the group index, n − λ dn/dλ, and the dispersion of the group velocity, λ³/(2πc²) d²n/dλ². The lattice's part, which turns the dispersion negative in the infrared, is left out.

| Wavelength (nm) | Index | Group index | Dispersion (fs²/mm) |
| --- | --- | --- | --- |
| 1064 | 2.440 | 2.579 | 895 |
| 1550 | 2.405 | 2.464 | 513 |
| 2500 | 2.388 | 2.409 | 289 |

#### As a solar absorber

A film of thickness d with a mirror behind it absorbs the share 1 − exp(−2αd) of each energy in the standard spectrum AM1.5G (ASTM G173, 1000 W/m²), which gives its short-circuit current J. Its dark current is taken as the emission of a perfect absorber with its gap of 1.8839 eV, without spin–orbit coupling, at 300 K: J₀ = 2πq (kT)³ (x² + 2x + 2) exp(−x)/(h³c²) = 3.36e-26 mA/cm², with q the electron's charge and x the gap over kT. So a weak edge lowers the current, and isn't allowed to raise the open-circuit voltage, V = kT ln(J/J₀ + 1)/q. The efficiency is the greatest power on the diode's curve, J × V × the fill factor, over the sunlight's. All the sunlight above the gap would give 17.4 mA/cm² and 25.3%, which is Shockley and Queisser's limit. Defects, reflection and transport are left out.

| Thickness (nm) | J (mA/cm²) | Share of the light above the gap (%) | V (V) | Fill factor | Efficiency (%) |
| --- | --- | --- | --- | --- | --- |
| 50 | 4.19 | 24 | 1.553 | 0.916 | 6.0 |
| 100 | 5.61 | 32 | 1.561 | 0.917 | 8.0 |
| 200 | 7.07 | 41 | 1.567 | 0.917 | 10.1 |
| 500 | 9.15 | 53 | 1.574 | 0.917 | 13.2 |
| 1000 | 10.88 | 63 | 1.578 | 0.917 | 15.7 |
| 2000 | 12.51 | 72 | 1.582 | 0.918 | 18.2 |
| 5000 | 13.75 | 79 | 1.584 | 0.918 | 20.0 |

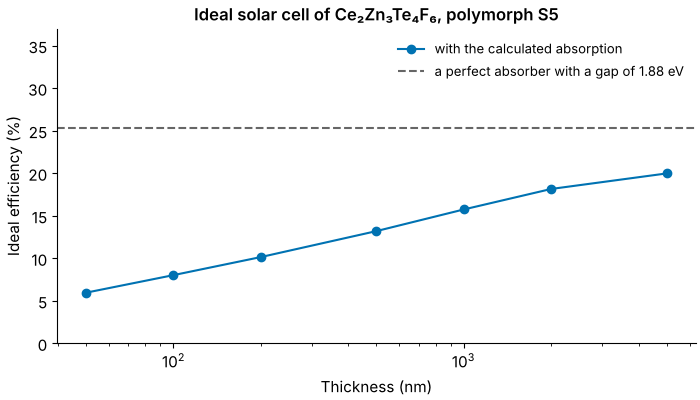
An ideal solar cell's efficiency against the film's thickness, with two passes of the light and a perfect absorber's dark current.

#### Error bars

Each value was found again from the coarser mesh's spectrum, and with the gap raised by its own error bar. Its error bar is the root of the sum of the two changes' squares. That covers the sampling of the Brillouin zone alone, and not along a₃, where both meshes have the same count. The last column has each value with r²SCAN+rVV10+U's own gap, and so shows how much it hangs on the functional. Neither covers excitons, local fields or the lattice's motion.

|  | Finer mesh | Coarser mesh | Gap raised by its error bar | ± | With no shift |
| --- | --- | --- | --- | --- | --- |
| Mean electronic permittivity after the shift | 5.650 | 5.735 | 5.642 | 0.085 | 6.117 |
| Least principal permittivity | 4.651 | 4.683 | 4.645 | 0.032 | 4.942 |
| Greatest principal permittivity | 6.243 | 6.391 | 6.232 | 0.149 | 6.814 |
| Mean index at 1064 nm | 2.4337 | 2.4536 | 2.4314 | 0.0201 | 2.5599 |
| Birefringence at 1064 nm without local fields | 0.3866 | 0.4113 | 0.3853 | 0.0248 | 0.4642 |
| Energy at which absorption first reaches 1 per µm (eV) | 2.433 | 2.036 | 2.443 | 0.397 | 1.979 |
| Absorption 0.5 eV above the least direct gap (1/µm) | 2.33 | 3.07 | 2.34 | 0.74 | 1.87 |
| Absorption 1 eV above the least direct gap (1/µm) | 17.89 | 18.68 | 17.89 | 0.79 | 14.92 |
| Ideal solar efficiency of a 500 nm film (%) | 13.20 | 15.26 | 13.12 | 2.06 | 18.18 |
| Ideal solar efficiency of a 2 µm film (%) | 18.15 | 19.46 | 18.03 | 1.31 | 24.11 |
| Solar limit of a perfect absorber with the same gap (%) | 25.33 | 25.33 | 25.13 | 0.20 | 33.24 |
| Reflectance at 589 nm (%) | 20.04 | 20.34 | 19.99 | 0.31 | 24.32 |

The error bar of HSE06's gaps is the 0.0100 eV between its two meshes, and covers the mesh alone.

#### Limits

The least gap is 0.14 eV under the least direct one, and absorption between the two, which needs a phonon, a turned spin or both, is left out.

The filling of the f shell comes from one start, and other fillings weren't searched here.

The shift rests on HSE06. Another hybrid can give another gap, which the error bars don't cover.

Local fields differ between the axes, so they can change the birefringence by far more than its error bar here. A self-consistent response to a field includes them, and this spectrum doesn't.

Gaussians at a few k-points give the absorption just above the edge as separate bumps, and what they spill under the least direct gap is cut from ε₂ but kept in ε₁. So the onset and any thin film's efficiency are rough.

Transitions within an open shell (d–d or f–f), which are weak but can set a crystal's colour, aren't described by independent electrons. Nor are the multiplets and the pull of a hole left in such a shell, so an edge that starts on one is rough.



Not in the ±: the run for the spin–orbit change ended well above an earlier try of its own, so probably in a higher filling of the 4f shell. The band edges are tellurium's, so that should matter little, but it wasn't tested.

Not in the ±: the run with spin–orbit coupling ended with another net spin moment than the run without it (1.8 μB against 0.0), so the gap's change includes a change of the spins, and is unreliable.

Further known sources of error: the limited number of empty bands.
